# Simulated properties of Na4SrTe2F2, polymorph S134

The nominal charges in Na4SrTe2F2 are Na +1, Sr +2, Te -2 and F -1. A structure search gave the polymorphs and their orderings their names. “The learned potential” is the interatomic potential of that search. These logs supplement a report on the compound, whose other calculations supply the inputs that aren't derived here.

S134, an ordered state, as relaxed in r²SCAN+rVV10 with no U, in fractional coordinates:
C2/m; a 9.217, b 9.283, c 10.274, α 90.0, β 91.1, γ 90.0
Na 4i 0.251 0.000 0.793
Na 4f 0.250 0.750 0.500
Na 2c 0.000 0.000 0.500
Na 4g 0.500 0.166 0.000
Na 2d 0.500 0.000 0.500
Sr 4i 0.243 0.000 0.225
Te 8j 0.506 0.253 0.721
F 4i 0.677 0.000 0.995
F 4i 0.749 0.000 0.533
Na has 4 to 6 Te/F at 2.25–3.42 Å (uncounted ones from 3.35); Sr has 6 Te/F at 2.40–3.33 Å.
By those neighbours, the Na polyhedra share corners, edges and faces with one another and form a three-dimensional network; the Sr polyhedra share corners with one another and form sheets. All the bonds between cations and anions together form a three-dimensional network.

A calculation below may use another cell or other axes, or relax the structure again.

## Thermal expansion and heat capacity of polymorph S134

The phonons here are calculated in the learned interatomic potential that was used for the structure search.

A harmonic crystal doesn't expand. A real one does because its frequencies change with strain, so that straining it can lower the phonons' free energy at the cost of some elastic energy. Two routes are taken. The first expands to first order about the static structure, which gives every direction. The second finds the least of the free energy over several volumes, which also gives the bulk modulus against temperature, but it keeps the static shape of the cell at each volume. Neither includes the change of frequency that the phonons' own amplitudes bring.

### Polymorph S134

The structure (C2/m, 18 atoms) was taken from DFT and relaxed again in the learned potential, since phonons need a structure at rest in the forces that are used. Its volume went from 24.415 to 24.490 Å³ per atom, a change of 0.3%, and the furthest that an atom moved within the cell was 0.057 Å. The conventional cell is then a = 9.206, b = 9.273 and c = 10.329 Å, with α = 90.0°, β = 90.7° and γ = 90.0°.

The force constants come from moving each of the 18 atoms of the primitive cell by ±0.02 Å along three axes, in a supercell of 1674 atoms whose shortest repeat is 36.5 Å. On a mesh of 12×12×8 wave vectors, which avoids Γ, the frequencies reach 10.60 THz and average 4.58 THz. The lowest is 0.24 THz, so none is imaginary.

The mesh's modes are spread as follows, per atom of the crystal. Each mode is divided among the elements by their shares of its kinetic energy.

| Frequency (THz) | All | F | Na | Sr | Te |
| --- | --- | --- | --- | --- | --- |
| 0.00 to 0.35 | 0.0008 | 0.0001 | 0.0001 | 0.0001 | 0.0004 |
| 0.35 to 0.71 | 0.0068 | 0.0005 | 0.0013 | 0.0012 | 0.0037 |
| 0.71 to 1.06 | 0.0215 | 0.0015 | 0.0038 | 0.0039 | 0.0123 |
| 1.06 to 1.41 | 0.0740 | 0.0040 | 0.0098 | 0.0092 | 0.0510 |
| 1.41 to 1.77 | 0.1217 | 0.0074 | 0.0169 | 0.0142 | 0.0832 |
| 1.77 to 2.12 | 0.1673 | 0.0123 | 0.0274 | 0.0198 | 0.1078 |
| 2.12 to 2.47 | 0.1651 | 0.0072 | 0.0192 | 0.0229 | 0.1158 |
| 2.47 to 2.83 | 0.1694 | 0.0116 | 0.0489 | 0.0344 | 0.0745 |
| 2.83 to 3.18 | 0.1940 | 0.0120 | 0.1015 | 0.0255 | 0.0549 |
| 3.18 to 3.53 | 0.2525 | 0.0131 | 0.1432 | 0.0438 | 0.0524 |
| 3.53 to 3.89 | 0.1774 | 0.0099 | 0.0952 | 0.0417 | 0.0306 |
| 3.89 to 4.24 | 0.1807 | 0.0110 | 0.0821 | 0.0422 | 0.0456 |
| 4.24 to 4.59 | 0.1577 | 0.0164 | 0.1113 | 0.0148 | 0.0152 |
| 4.59 to 4.95 | 0.1269 | 0.0145 | 0.0994 | 0.0088 | 0.0043 |
| 4.95 to 5.30 | 0.0835 | 0.0099 | 0.0665 | 0.0053 | 0.0019 |
| 5.30 to 5.65 | 0.1057 | 0.0178 | 0.0793 | 0.0074 | 0.0012 |
| 5.65 to 6.01 | 0.0641 | 0.0102 | 0.0485 | 0.0049 | 0.0005 |
| 6.01 to 6.36 | 0.1337 | 0.0475 | 0.0819 | 0.0026 | 0.0017 |
| 6.36 to 6.71 | 0.1478 | 0.0684 | 0.0737 | 0.0030 | 0.0027 |
| 6.71 to 7.07 | 0.1662 | 0.0739 | 0.0866 | 0.0025 | 0.0031 |
| 7.07 to 7.42 | 0.1677 | 0.1018 | 0.0600 | 0.0044 | 0.0015 |
| 7.42 to 7.77 | 0.1287 | 0.0741 | 0.0452 | 0.0080 | 0.0014 |
| 7.77 to 8.13 | 0.0472 | 0.0282 | 0.0150 | 0.0035 | 0.0004 |
| 8.13 to 8.48 | 0.0234 | 0.0153 | 0.0066 | 0.0012 | 0.0003 |
| 8.48 to 8.83 | 0.0039 | 0.0026 | 0.0010 | 0.0002 | 0.0001 |
| 8.83 to 9.19 | 0.0703 | 0.0612 | 0.0037 | 0.0053 | 0.0002 |
| 9.19 to 9.54 | 0.0254 | 0.0211 | 0.0027 | 0.0014 | 0.0001 |
| 9.54 to 9.89 | 0.0100 | 0.0080 | 0.0014 | 0.0005 | 0.0001 |
| 9.89 to 10.25 | 0.0049 | 0.0038 | 0.0008 | 0.0003 | 0.0000 |
| 10.25 to 10.60 | 0.0017 | 0.0013 | 0.0003 | 0.0001 | 0.0000 |

#### Heat capacity and entropy

With x = hν/kT, a mode adds k·x²eˣ/(eˣ − 1)² to the heat capacity, k[x/(eˣ − 1) − ln(1 − e⁻ˣ)] to the entropy, and hν/2 + kT ln(1 − e⁻ˣ) to the free energy. These are averaged over the mesh, and given per atom. The mean square frequency is 25.53 THz², which corresponds to a Debye temperature of (h/k)·√(5⟨ν²⟩/3) = 313 K.

| T (K) | Free energy (meV) | Energy (meV) | Entropy (k) | Cv (k) | Cv (J/(g K)) |
| --- | --- | --- | --- | --- | --- |
| 0 | 28.38 | 28.38 | 0.0000 | 0.0000 | 0.0000 |
| 30 | 28.26 | 28.74 | 0.1847 | 0.4521 | 0.0716 |
| 40 | 28.03 | 29.25 | 0.3553 | 0.7482 | 0.1184 |
| 50 | 27.64 | 30.02 | 0.5532 | 1.0325 | 0.1634 |
| 75 | 25.87 | 32.91 | 1.0893 | 1.6194 | 0.2563 |
| 100 | 22.95 | 36.87 | 1.6144 | 2.0226 | 0.3201 |
| 125 | 18.95 | 41.53 | 2.0964 | 2.2889 | 0.3623 |
| 150 | 13.96 | 46.66 | 2.5304 | 2.4665 | 0.3904 |
| 200 | 1.40 | 57.79 | 3.2718 | 2.6737 | 0.4232 |
| 250 | −14.05 | 69.57 | 3.8813 | 2.7824 | 0.4404 |
| 300 | −31.91 | 81.70 | 4.3946 | 2.8454 | 0.4504 |
| 350 | −51.82 | 94.05 | 4.8364 | 2.8848 | 0.4566 |
| 400 | −73.51 | 106.54 | 5.2235 | 2.9109 | 0.4607 |
| 450 | −96.77 | 119.13 | 5.5674 | 2.9292 | 0.4636 |
| 500 | −121.43 | 131.78 | 5.8768 | 2.9424 | 0.4657 |
| 600 | −174.46 | 157.21 | 6.4149 | 2.9597 | 0.4685 |
| 700 | −231.76 | 182.77 | 6.8720 | 2.9703 | 0.4701 |
| 800 | −292.73 | 208.40 | 7.2691 | 2.9772 | 0.4712 |
| 900 | −356.91 | 234.07 | 7.6201 | 2.9820 | 0.4720 |
| 1000 | −423.95 | 259.78 | 7.9344 | 2.9854 | 0.4725 |

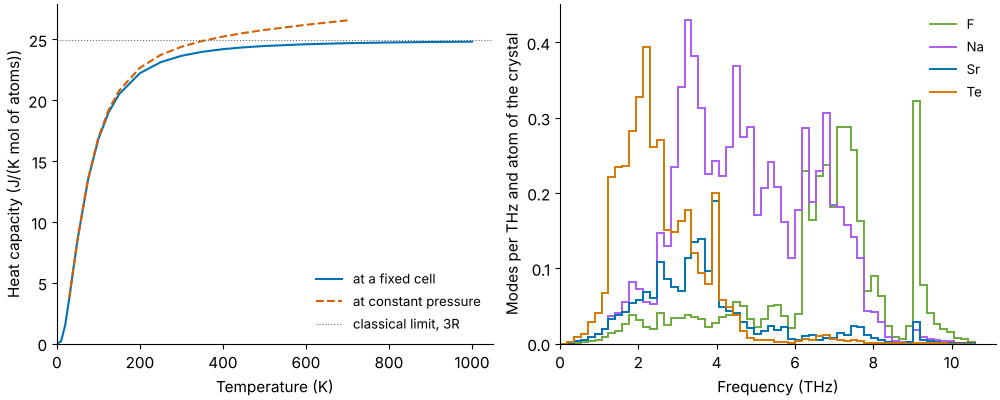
The lattice's heat capacity in S134 (left), and the density of the phonons from which it comes, divided among the elements by their shares of each mode's kinetic energy (right). The curve at constant pressure ends before the strain from warming passes 1.7% in the mean or 3% in one direction.

#### Stiffness

The cell was strained by ±0.6% in each of the six Voigt directions, with shears as engineering strains, and its atoms were relaxed each time. x, y and z are the Cartesian axes in which the conventional cell's unit vectors are a = (1.000, 0.000, 0.000), b = (0.000, 1.000, 0.000), c = (−0.012, 0.000, 1.000). Stresses are in GPa, and positive in tension.

| Strain | xx | yy | zz | yz | xz | xy | Energy (meV/atom) | Largest shift (Å) |
| --- | --- | --- | --- | --- | --- | --- | --- | --- |
| +xx | 0.322 | 0.109 | 0.082 | 0.000 | −0.011 | 0.000 | 0.149 | 0.005 |
| −xx | −0.337 | −0.114 | −0.085 | 0.000 | 0.012 | 0.000 | 0.153 | 0.005 |
| +yy | 0.109 | 0.307 | 0.085 | 0.000 | 0.001 | 0.000 | 0.142 | 0.006 |
| −yy | −0.114 | −0.318 | −0.089 | 0.000 | −0.001 | 0.000 | 0.145 | 0.006 |
| +zz | 0.081 | 0.084 | 0.344 | 0.000 | −0.039 | 0.000 | 0.159 | 0.014 |
| −zz | −0.085 | −0.089 | −0.352 | 0.000 | 0.041 | 0.000 | 0.161 | 0.015 |
| +yz | 0.000 | 0.000 | 0.000 | 0.086 | 0.000 | 0.004 | 0.039 | 0.008 |
| −yz | 0.000 | 0.000 | 0.000 | −0.086 | 0.000 | −0.004 | 0.039 | 0.008 |
| +xz | −0.012 | 0.000 | −0.040 | 0.000 | 0.095 | 0.000 | 0.044 | 0.007 |
| −xz | 0.012 | −0.001 | 0.040 | 0.000 | −0.096 | 0.000 | 0.044 | 0.007 |
| +xy | −0.002 | −0.002 | 0.000 | 0.004 | 0.000 | 0.134 | 0.061 | 0.008 |
| −xy | −0.002 | −0.002 | 0.000 | −0.004 | 0.000 | −0.134 | 0.061 | 0.008 |

Each column of the stiffness is the difference between two such stresses over 0.012. So C₁₁ = (0.322 − (−0.337))/0.012 = 54.9 GPa. Making the matrix symmetric and giving it the relaxed structure's symmetry changes no entry by more than 0.1 GPa.

| C (GPa) | xx | yy | zz | yz | xz | xy |
| --- | --- | --- | --- | --- | --- | --- |
| xx | 54.9 | 18.5 | 13.9 | 0.0 | −1.9 | 0.0 |
| yy | 18.5 | 52.1 | 14.4 | 0.0 | 0.2 | 0.0 |
| zz | 13.9 | 14.4 | 58.0 | 0.0 | −6.7 | 0.0 |
| yz | 0.0 | 0.0 | 0.0 | 14.3 | 0.0 | 0.7 |
| xz | −1.9 | 0.2 | −6.7 | 0.0 | 16.0 | 0.0 |
| xy | 0.0 | 0.0 | 0.0 | 0.7 | 0.0 | 22.3 |

Its least eigenvalue is 14.2 GPa, so it resists every strain. Its inverse is the compliance S, and one over the sum of S's upper left nine entries is the static bulk modulus under even pressure, 28.2 GPa.

#### Grüneisen parameters

The force constants were calculated again in each of the twelve strained cells. A mode with eigenvector e and angular frequency ω then has γᵢ = −⟨e|∂D/∂εᵢ|e⟩/(2ω²) = −∂ln ω/∂εᵢ, where D is the dynamical matrix, and its volume parameter is the mean of γ along x, y and z. The optical modes at Γ are these. Each tensor is given the relaxed structure's symmetry, since a supercell can have less. Modes within 0.005 THz share their mean. No separate long-range electric term is added to the phonons, so the splitting of longitudinal from transverse optical modes is missing at Γ and rough near it.

| Mode | THz | Mostly | γ xx | γ yy | γ zz | γ volume |
| --- | --- | --- | --- | --- | --- | --- |
| 4 | 1.40 | Te 79% | 0.32 | 1.43 | 1.54 | 1.10 |
| 5 | 1.53 | Te 78% | 1.27 | 0.50 | 1.15 | 0.97 |
| 6 | 1.82 | Te 57% | 0.39 | 2.02 | 1.17 | 1.19 |
| 7 | 2.01 | Te 91% | 1.31 | 0.63 | 2.02 | 1.32 |
| 8 | 2.13 | Te 69% | 0.30 | 0.33 | 0.97 | 0.53 |
| 9 | 2.18 | Te 79% | 1.60 | 0.34 | 0.59 | 0.84 |
| 10 | 2.20 | Te 78% | 0.40 | 1.22 | 0.71 | 0.77 |
| 11 | 2.39 | Te 61% | 0.77 | 0.54 | 0.87 | 0.72 |
| 12 | 2.51 | Na 52% | 1.65 | 1.38 | 0.34 | 1.12 |
| 13 | 2.82 | Te 58% | 2.16 | 1.67 | 2.45 | 2.09 |
| 14 | 2.90 | Sr 39% | 1.30 | 1.29 | 1.23 | 1.28 |
| 15 | 2.97 | Na 78% | 3.21 | 4.18 | 2.12 | 3.17 |
| 16 | 2.98 | Na 80% | 1.09 | 2.80 | 3.11 | 2.33 |
| 17 | 3.00 | Na 74% | 1.75 | 1.92 | 2.00 | 1.89 |
| 18 | 3.07 | Na 63% | 2.66 | 3.17 | 2.46 | 2.76 |
| 19 | 3.18 | Na 89% | 1.50 | 1.64 | 4.27 | 2.47 |
| 20 | 3.21 | Na 80% | 1.82 | 1.51 | 0.62 | 1.32 |
| 21 | 3.41 | Na 95% | 2.84 | 2.31 | 4.12 | 3.09 |
| 22 | 3.54 | Na 35% | 1.52 | 1.25 | 1.09 | 1.29 |
| 23 | 3.56 | Te 38% | 0.42 | 0.81 | 1.15 | 0.79 |
| 24 | 3.77 | Na 68% | 0.86 | 0.70 | 1.42 | 0.99 |
| 25 | 3.91 | Te 40% | 2.48 | 2.03 | 0.76 | 1.75 |
| 26 | 3.94 | Te 43% | 2.76 | 2.80 | 0.03 | 1.86 |
| 27 | 3.94 | Te 47% | 2.76 | 2.80 | 0.03 | 1.86 |
| 28 | 4.04 | Sr 55% | 2.72 | 2.95 | −0.07 | 1.87 |
| 29 | 4.53 | Na 80% | 0.90 | 2.21 | 2.59 | 1.90 |
| 30 | 4.59 | Na 78% | 2.11 | 0.93 | 2.49 | 1.84 |
| 31 | 4.60 | Na 71% | 0.47 | 0.57 | 0.66 | 0.56 |
| 32 | 4.79 | Na 71% | 0.41 | 0.71 | −0.34 | 0.26 |
| 33 | 4.87 | Na 99% | 2.35 | 3.02 | 2.07 | 2.48 |
| 34 | 5.12 | Na 72% | 0.98 | 0.54 | 2.16 | 1.23 |
| 35 | 5.34 | Na 78% | 0.69 | 0.60 | 1.96 | 1.09 |
| 36 | 5.71 | Na 78% | 0.62 | 0.82 | 0.74 | 0.73 |
| 37 | 5.73 | Na 77% | 0.83 | 0.60 | 0.86 | 0.76 |
| 38 | 6.17 | Na 94% | 1.17 | 1.21 | 1.19 | 1.19 |
| 39 | 6.25 | Na 77% | 0.23 | 0.11 | 0.88 | 0.41 |
| 40 | 6.26 | F 60% | 0.77 | 0.48 | 1.66 | 0.97 |
| 41 | 6.41 | F 97% | 0.22 | 4.90 | 0.82 | 1.98 |
| 42 | 6.64 | F 98% | 4.97 | 0.23 | 0.82 | 2.01 |
| 43 | 6.65 | Na 82% | 0.67 | 0.55 | 3.20 | 1.47 |
| 44 | 6.78 | Na 84% | 0.55 | 0.77 | 3.27 | 1.53 |
| 45 | 6.79 | F 63% | 0.36 | 7.82 | 1.30 | 3.16 |
| 46 | 6.97 | F 61% | 0.80 | 0.01 | 0.83 | 0.55 |
| 47 | 7.14 | F 55% | 6.15 | 0.62 | 1.29 | 2.69 |
| 48 | 7.17 | F 58% | 0.95 | 0.22 | 1.30 | 0.82 |
| 49 | 7.28 | F 74% | 0.55 | 0.21 | 1.57 | 0.78 |
| 50 | 7.38 | F 76% | −0.65 | −0.80 | 0.83 | −0.21 |
| 51 | 7.50 | Na 67% | 2.66 | 1.24 | 1.07 | 1.66 |
| 52 | 7.92 | F 50% | 0.03 | −0.13 | 1.09 | 0.33 |
| 53 | 9.03 | F 90% | 0.74 | 0.52 | 2.59 | 1.28 |
| 54 | 10.06 | F 78% | 0.60 | 0.38 | 1.66 | 0.88 |

Over the whole mesh, with the branches numbered by frequency at each wave vector:

| Branch | Range (THz) | Mean γ | Its standard deviation | Heat capacity at 300 K (k) | Mostly |
| --- | --- | --- | --- | --- | --- |
| 1 | 0.24 to 1.54 | 0.99 | 0.78 | 0.997 | Te 67% |
| 2 | 0.25 to 1.62 | 1.37 | 0.63 | 0.997 | Te 67% |
| 3 | 0.38 to 1.71 | 1.11 | 0.52 | 0.995 | Te 68% |
| 4 | 1.21 to 1.95 | 0.99 | 0.31 | 0.994 | Te 66% |
| 5 | 1.39 to 2.05 | 0.90 | 0.38 | 0.993 | Te 58% |
| 6 | 1.80 to 2.16 | 1.08 | 0.29 | 0.992 | Te 62% |
| 7 | 1.88 to 2.34 | 1.14 | 0.21 | 0.991 | Te 71% |
| 8 | 2.02 to 2.45 | 1.10 | 0.26 | 0.990 | Te 73% |
| 9 | 2.06 to 2.55 | 1.05 | 0.26 | 0.989 | Te 74% |
| 10 | 2.17 to 2.62 | 1.24 | 0.32 | 0.988 | Te 61% |
| 11 | 2.19 to 2.71 | 1.27 | 0.32 | 0.987 | Te 55% |
| 12 | 2.29 to 2.82 | 1.29 | 0.33 | 0.986 | Te 42% |
| 13 | 2.55 to 2.97 | 1.49 | 0.29 | 0.984 | Te 48% |
| 14 | 2.62 to 3.01 | 1.55 | 0.40 | 0.983 | Na 42% |
| 15 | 2.80 to 3.08 | 1.91 | 0.48 | 0.981 | Na 57% |
| 16 | 3.00 to 3.20 | 1.85 | 0.37 | 0.980 | Na 56% |
| 17 | 3.01 to 3.25 | 2.04 | 0.30 | 0.979 | Na 55% |
| 18 | 3.08 to 3.35 | 1.82 | 0.36 | 0.978 | Na 57% |
| 19 | 3.19 to 3.42 | 1.87 | 0.34 | 0.977 | Na 59% |
| 20 | 3.23 to 3.50 | 1.71 | 0.30 | 0.976 | Na 62% |
| 21 | 3.37 to 3.58 | 1.79 | 0.45 | 0.975 | Na 57% |
| 22 | 3.44 to 3.68 | 1.65 | 0.32 | 0.973 | Na 52% |
| 23 | 3.53 to 3.82 | 1.54 | 0.32 | 0.972 | Na 52% |
| 24 | 3.62 to 3.92 | 1.51 | 0.25 | 0.970 | Na 60% |
| 25 | 3.77 to 4.10 | 1.73 | 0.32 | 0.968 | Na 45% |
| 26 | 3.86 to 4.16 | 1.70 | 0.29 | 0.967 | Na 41% |
| 27 | 3.97 to 4.31 | 1.68 | 0.28 | 0.965 | Na 42% |
| 28 | 4.03 to 4.44 | 1.27 | 0.35 | 0.963 | Na 57% |
| 29 | 4.23 to 4.55 | 1.40 | 0.41 | 0.960 | Na 72% |
| 30 | 4.36 to 4.64 | 1.39 | 0.32 | 0.958 | Na 72% |
| 31 | 4.47 to 4.73 | 1.16 | 0.42 | 0.956 | Na 74% |
| 32 | 4.60 to 4.93 | 1.20 | 0.34 | 0.953 | Na 76% |
| 33 | 4.70 to 5.14 | 1.69 | 0.34 | 0.950 | Na 85% |
| 34 | 4.87 to 5.37 | 1.48 | 0.24 | 0.945 | Na 79% |
| 35 | 5.21 to 5.66 | 1.12 | 0.25 | 0.940 | Na 77% |
| 36 | 5.25 to 5.77 | 1.17 | 0.25 | 0.938 | Na 75% |
| 37 | 5.50 to 5.97 | 1.20 | 0.18 | 0.933 | Na 73% |
| 38 | 5.90 to 6.22 | 1.17 | 0.27 | 0.925 | Na 79% |
| 39 | 6.18 to 6.35 | 1.30 | 0.35 | 0.920 | Na 55% |
| 40 | 6.27 to 6.45 | 0.98 | 0.30 | 0.918 | Na 52% |
| 41 | 6.34 to 6.60 | 1.26 | 0.35 | 0.915 | Na 50% |
| 42 | 6.53 to 6.74 | 1.65 | 0.29 | 0.911 | F 51% |
| 43 | 6.63 to 6.84 | 2.11 | 0.51 | 0.909 | Na 50% |
| 44 | 6.73 to 6.98 | 1.89 | 0.51 | 0.906 | Na 55% |
| 45 | 6.80 to 7.22 | 1.51 | 0.43 | 0.903 | Na 56% |
| 46 | 6.93 to 7.27 | 0.98 | 0.51 | 0.899 | F 60% |
| 47 | 7.00 to 7.34 | 1.20 | 0.50 | 0.897 | F 58% |
| 48 | 7.15 to 7.51 | 1.16 | 0.45 | 0.893 | F 61% |
| 49 | 7.25 to 7.68 | 0.77 | 0.42 | 0.889 | F 63% |
| 50 | 7.38 to 7.82 | 0.72 | 0.37 | 0.886 | F 61% |
| 51 | 7.51 to 8.13 | 0.92 | 0.31 | 0.882 | F 50% |
| 52 | 7.84 to 9.05 | 0.61 | 0.30 | 0.869 | F 65% |
| 53 | 8.99 to 9.12 | 1.27 | 0.06 | 0.842 | F 88% |
| 54 | 9.03 to 10.60 | 1.17 | 0.07 | 0.830 | F 83% |

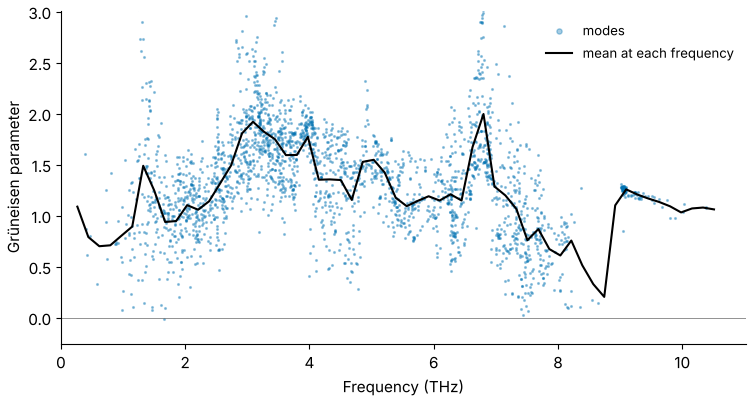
The volume Grüneisen parameters of 2,500 modes of S134 picked at random from the mesh, of which 14 lie outside the plot. A positive one softens as the crystal swells. Modes with a negative one hold 0.3% of the heat capacity at 300 K.

#### Expansion to first order

Warming at a fixed cell builds up a thermal pressure, positive in compression, whose slope with temperature is Σ c·γᵢ/V over the modes, where c is a mode's heat capacity. Letting the cell yield turns that into α = S·Σ c·γ/V. At 300 K, Cv = 2.8454 k per atom and V = 24.490 Å³ per atom, so Cv/V = 1.6041 MPa/K.

| Direction | γ, weighted by heat capacity | Thermal pressure's slope (MPa/K) | α (10⁻⁶/K) |
| --- | --- | --- | --- |
| xx | 1.383 | 2.219 | 25.55 |
| yy | 1.388 | 2.227 | 26.78 |
| zz | 1.304 | 2.091 | 24.73 |
| yz | 0.000 | 0.000 | 0.00 |
| xz | −0.003 | −0.004 | 12.91 |
| xy | 0.000 | 0.000 | 0.00 |

The first three add up to a volume coefficient of 77.1×10⁻⁶/K, and the shears are engineering strains. The tensor's principal values are 18.7, 26.8, 31.6×10⁻⁶/K. Zero-point motion alone swells the static cell by 0.86% in volume. The heat capacity at constant pressure adds T·V·α·C·α, which is 0.0894 k per atom at 300 K.

| T (K) | γ = αBV/Cv | α along a (10⁻⁶/K) | along b | along c | α volume | Volume over the static one (%) | Cp (J/(K mol of atoms)) |
| --- | --- | --- | --- | --- | --- | --- | --- |
| 30 | 1.277 | 4.32 | 4.84 | 2.34 | 11.52 | 0.874 | 3.761 |
| 40 | 1.343 | 7.29 | 8.23 | 4.49 | 20.05 | 0.890 | 6.228 |
| 50 | 1.372 | 10.04 | 11.37 | 6.79 | 28.28 | 0.914 | 8.602 |
| 75 | 1.386 | 15.39 | 17.23 | 12.08 | 44.81 | 1.006 | 13.528 |
| 100 | 1.380 | 18.85 | 20.74 | 16.00 | 55.73 | 1.133 | 16.947 |
| 125 | 1.374 | 21.07 | 22.85 | 18.70 | 62.76 | 1.282 | 19.238 |
| 150 | 1.368 | 22.52 | 24.17 | 20.53 | 67.38 | 1.445 | 20.792 |
| 200 | 1.362 | 24.19 | 25.63 | 22.72 | 72.70 | 1.797 | 22.672 |
| 250 | 1.359 | 25.06 | 26.36 | 23.89 | 75.47 | 2.168 | 23.728 |
| 300 | 1.357 | 25.55 | 26.78 | 24.57 | 77.06 | 2.549 | 24.401 |
| 350 | 1.355 | 25.86 | 27.03 | 25.00 | 78.06 | 2.937 | 24.875 |
| 400 | 1.355 | 26.07 | 27.20 | 25.28 | 78.72 | 3.329 | 25.237 |
| 450 | 1.354 | 26.21 | 27.32 | 25.48 | 79.17 | 3.724 | 25.531 |
| 500 | 1.354 | 26.32 | 27.40 | 25.63 | 79.51 | 4.121 | 25.782 |
| 600 | 1.353 | 26.45 | 27.51 | 25.82 | 79.94 | 4.918 | 26.208 |
| 700 | 1.353 | 26.53 | 27.58 | 25.93 | 80.21 | 5.719 | 26.575 |

Under 30 K the mesh is too coarse for the few modes that count. By 800 K the strain from warming has passed 1.7% in the mean or 3% in one direction, and a theory of first order gives no value.

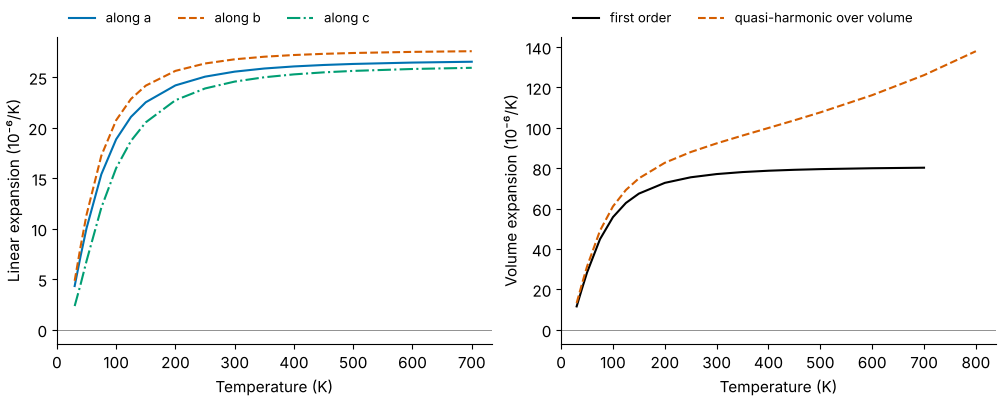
The coefficients of thermal expansion of S134, along the conventional cell's axes to first order (left) and of its volume (right). The first-order curves end before the strain from warming passes 1.7% in the mean or 3% in one direction. The quasi-harmonic curve ends where its least free energy leaves the volumes in the fit, or at 1,000 K.

#### The quasi-harmonic approximation over volume

At each of these volumes the cell's shape and the atoms were relaxed in the static potential, and the phonons were calculated again. Energies are in meV per atom, the static one being measured from the static minimum.

| Change (%) | Volume (Å³/atom) | Static energy | Static pressure (GPa) | Lowest mode (THz) | Mean (THz) | Phonons' free energy at 0 K | 300 K | 600 K | 900 K | In the fit |
| --- | --- | --- | --- | --- | --- | --- | --- | --- | --- | --- |
| −3.5 | 23.633 | 2.81 | 1.084 | 0.25 | 4.793 | 29.73 | −28.04 | −167.02 | −345.83 | yes |
| −2.0 | 24.000 | 0.89 | 0.594 | 0.24 | 4.698 | 29.15 | −29.70 | −170.21 | −350.58 | yes |
| −1.0 | 24.245 | 0.22 | 0.290 | 0.25 | 4.636 | 28.76 | −30.82 | −172.37 | −353.79 | yes |
| 0.0 | 24.490 | 0.00 | 0.000 | 0.24 | 4.576 | 28.38 | −31.91 | −174.47 | −356.91 | yes |
| 1.0 | 24.735 | 0.21 | −0.275 | 0.24 | 4.516 | 28.02 | −33.01 | −176.59 | −360.08 | yes |
| 2.0 | 24.980 | 0.83 | −0.537 | 0.23 | 4.457 | 27.65 | −34.12 | −178.74 | −363.28 | yes |
| 3.5 | 25.347 | 2.49 | −0.904 | 0.23 | 4.371 | 27.11 | −35.82 | −182.03 | −368.19 | yes |
| 5.0 | 25.714 | 4.96 | −1.243 | 0.22 | 4.284 | 26.58 | −37.58 | −185.45 | −373.30 | yes |
| 7.0 | 26.204 | 9.40 | −1.654 | 0.22 | 4.171 | 25.88 | −39.98 | −190.11 | −380.25 | yes |
| 9.5 | 26.816 | 16.61 | −2.110 | 0.21 | 4.045 | 25.09 | −42.75 | −195.52 | −388.31 | yes |

The static energy is fitted by a third-order Birch–Murnaghan curve, which gives the calculated pressures within 0.01 GPa, and the phonons' free energy by a parabola, which misses it at 300 K by at most 0.098 meV per atom. Their sum F is least at the equilibrium volume. There B = V·∂²F/∂V², α = (∂s/∂V)/B with s the entropy, and Cp = Cv + T·V·B·α².

| T (K) | Volume (Å³/atom) | B (GPa) | α volume (10⁻⁶/K) | The same to first order | Cp (J/(K mol of atoms)) |
| --- | --- | --- | --- | --- | --- |
| 0 | 24.7040 | 27.6 | 0.0 | 0.0 | 0.000 |
| 50 | 24.7183 | 27.4 | 31.3 | 28.3 | 8.762 |
| 75 | 24.7430 | 27.2 | 49.0 | 44.8 | 13.715 |
| 100 | 24.7772 | 27.0 | 61.0 | 55.7 | 17.138 |
| 125 | 24.8178 | 26.7 | 69.2 | 62.8 | 19.426 |
| 150 | 24.8624 | 26.4 | 74.9 | 67.4 | 20.982 |
| 200 | 24.9611 | 25.8 | 82.6 | 72.7 | 22.877 |
| 250 | 25.0685 | 25.2 | 88.0 | 75.5 | 23.968 |
| 300 | 25.1816 | 24.6 | 92.3 | 77.1 | 24.694 |
| 350 | 25.3002 | 24.0 | 96.1 | 78.1 | 25.240 |
| 400 | 25.4243 | 23.3 | 99.9 | 78.7 | 25.694 |
| 450 | 25.5541 | 22.7 | 103.7 | 79.2 | 26.103 |
| 500 | 25.6894 | 22.0 | 107.6 | 79.5 | 26.491 |
| 600 | 25.9783 | 20.7 | 116.1 | 79.9 | 27.274 |
| 700 | 26.2951 | 19.3 | 126.1 | 80.2 | 28.136 |
| 800 | 26.6437 | 17.9 | 137.9 | none | 29.148 |

By 900 K the least free energy has left the volumes in the fit, and no value is given.

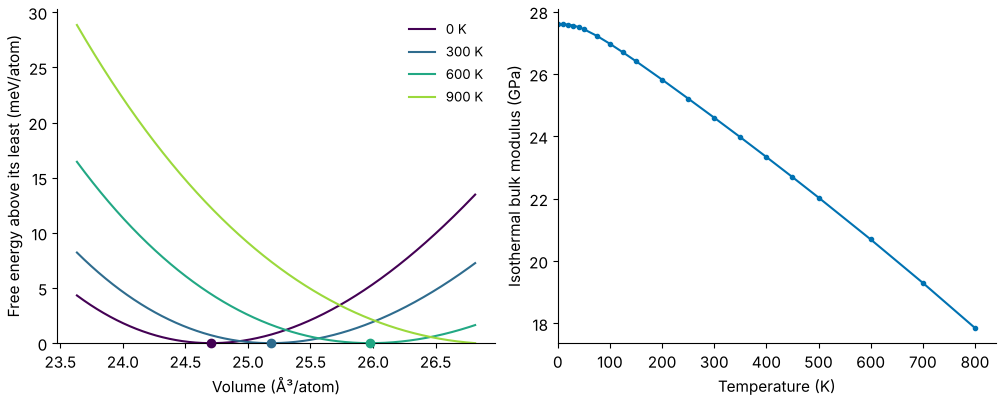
The fitted quasi-harmonic free energy of S134 against volume, each curve measured from its own lowest value, with a dot on each minimum that lies inside the range (left). The bulk modulus is the curvature at the minimum (right).

#### Error bars

The first-order calculation was repeated with a supercell of 720 atoms, a mesh of 8×8×6 and strains of ±1.0%. Its lowest mode is 0.33 THz. At 300 K the two runs give the following.

| Run | α along a (10⁻⁶/K) | along b | along c | α volume | γ = αBV/Cv | Static B (GPa) | Cp (J/(K mol of atoms)) | Entropy (J/(K mol of atoms)) |
| --- | --- | --- | --- | --- | --- | --- | --- | --- |
| Main | 25.55 | 26.78 | 24.57 | 77.06 | 1.36 | 28.24 | 24.40 | 36.54 |
| Repeated | 24.56 | 28.04 | 24.29 | 77.02 | 1.36 | 28.25 | 24.40 | 36.54 |

The fit over volume was repeated without an outer volume.

| Fit | B (GPa) | α volume (10⁻⁶/K) |
| --- | --- | --- |
| All volumes | 24.60 | 92.26 |
| Without the smallest | 24.61 | 92.21 |
| Without the largest | 24.23 | 94.61 |

The potential was tested against r²SCAN+rVV10 in a cell of 18 atoms of S134, at rest and with every atom moved at random by about 0.06 Å along each axis, one way and then the opposite way. The part of the forces that changes sign is harmonic, and the part that keeps its sign is anharmonic.

| Part | DFT's rms force (eV/Å) | The potential's over DFT's, by least squares | Rms miss |
| --- | --- | --- | --- |
| Harmonic | 0.2188 | 0.98 | 4% |
| Anharmonic | 0.0375 | 0.96 | 10% |

Scaling each set of constants to match DFT gives a further row. The expansion goes as the cubic constants over the square of the harmonic ones, γ as their plain ratio, B as the harmonic ones, and the entropy as −1.5R times their logarithm.

| Value | Source | Arithmetic | Change |
| --- | --- | --- | --- |
| Volume expansion, first order (10⁻⁶/K) | supercell, mesh and strain | 77.02 − 77.06 | −0.04 |
| Volume expansion, first order (10⁻⁶/K) | the two theories | 92.26 − 77.06 | 15.20 |
| Volume expansion, first order (10⁻⁶/K) | the potential against DFT | 77.06 × (0.98²/0.96 − 1) | 0.03 |
| Volume expansion, quasi-harmonic over volume (10⁻⁶/K) | the two theories | 77.06 − 92.26 | −15.20 |
| Volume expansion, quasi-harmonic over volume (10⁻⁶/K) | the fit's range | 94.61 − 92.26 | 2.35 |
| Volume expansion, quasi-harmonic over volume (10⁻⁶/K) | the potential against DFT | 92.26 × (0.98²/0.96 − 1) | 0.04 |
| Grüneisen parameter, αBV/Cv | supercell, mesh and strain | 1.36 − 1.36 | 0.00 |
| Grüneisen parameter, αBV/Cv | the two theories | 15.20 × 0.0176, which is BV/Cv in 10⁶ K | 0.27 |
| Grüneisen parameter, αBV/Cv | the potential against DFT | 1.36 × (0.98/0.96 − 1) | 0.03 |
| Cp (J/(K mol of atoms)) | supercell, mesh and strain | 24.40 − 24.40 | 0.00 |
| Cp (J/(K mol of atoms)) | the expansion's bar | 2 × 15.20/77.06 × 0.74, which is Cp − Cv | 0.29 |
| Vibrational entropy (J/(K mol of atoms)) | supercell, mesh and strain | 36.54 − 36.54 | 0.00 |
| Vibrational entropy (J/(K mol of atoms)) | the potential against DFT | 1.5R × ln 0.98 | −0.25 |
| Static bulk modulus (GPa) | supercell, mesh and strain | 28.25 − 28.24 | 0.01 |
| Static bulk modulus (GPa) | the potential against DFT | 28.24 × (1/0.98 − 1) | 0.58 |
| Bulk modulus, quasi-harmonic over volume (GPa) | the fit's range | 24.23 − 24.60 | −0.37 |
| Bulk modulus, quasi-harmonic over volume (GPa) | the potential against DFT | 24.60 × (1/0.98 − 1) | 0.50 |

A value's bar is the root of the sum of the squares of its changes, and at least one in the last place that is printed.

### The polymorph's values

| At 300 K | Value | Error bar | The bar covers |
| --- | --- | --- | --- |
| Volume expansion, first order (10⁻⁶/K) | 77.1 | ±15.2 | supercell, mesh and strain; the two theories; the potential against DFT |
| Volume expansion, quasi-harmonic over volume (10⁻⁶/K) | 92.3 | ±15.4 | the two theories; the fit's range; the potential against DFT |
| Grüneisen parameter, αBV/Cv | 1.36 | ±0.27 | supercell, mesh and strain; the two theories; the potential against DFT |
| Cp (J/(K mol of atoms)) | 24.40 | ±0.29 | supercell, mesh and strain; the expansion's bar |
| Vibrational entropy (J/(K mol of atoms)) | 36.54 | ±0.25 | supercell, mesh and strain; the potential against DFT |
| Static bulk modulus (GPa) | 28.2 | ±0.6 | supercell, mesh and strain; the potential against DFT |
| Bulk modulus, quasi-harmonic over volume (GPa) | 24.6 | ±0.6 | the fit's range; the potential against DFT |
| Cp (J/(g K)) | 0.465 | ±0.006 | supercell, mesh and strain; the expansion's bar |
| Debye temperature of the hot limit, from the mean square frequency (K) | 313 | not calculated | nothing |

The linear expansion of S134 at 300 K, to first order and in 10⁻⁶/K, is:

| Run | Along a | Along b | Along c | Least principal value | Middle | Greatest |
| --- | --- | --- | --- | --- | --- | --- |
| Main | 25.6 | 26.8 | 24.6 | 18.7 | 26.8 | 31.6 |
| Repeated with other settings | 24.6 | 28.0 | 24.3 | 19.4 | 28.0 | 29.6 |

As a test, six supercells were drawn from the harmonic phonons' own distribution of displacements, with zero-point motion. This is the rms force that the harmonic constants miss in them, as a share of the whole, at the first of 100, 300 and 600 K where it passes 40%. The test's supercell is smaller than the phonons', and has harmonic constants of its own. A large share need not shift an element's mean frequency much.

| T (K) | All atoms of S134 | F | Na | Sr | Te |
| --- | --- | --- | --- | --- | --- |
| 600 | 54% | 61% | 60% | 38% | 37% |

No bar covers anharmonicity beyond the quasi-harmonic level or the functional's error. The test against DFT enters only as overall ratios of the forces in a fixed cell, and strains nothing, so the potential's error can be far over these bars, most of all in the bulk modulus. In S134 54% of the rms force at 600 K isn't harmonic, so its values at that temperature and above are rough. No separate long-range electric term is added to the phonons, so the splitting of longitudinal from transverse optical modes is missing at Γ and rough near it. Values above room temperature assume that the phase survives.

## Thermal conductivity of the lattice of polymorph S134

The phonons here are calculated in the learned interatomic potential that was used for the structure search.

Phonons carry heat in two ways. Each mode travels as a particle until it is scattered, which gives κ = Σ c·v·v·τ/V from its heat capacity c, group velocity v and lifetime τ. Where branches lie closer together than their widths, heat also passes between them like a wave. That second part, the coherence, comes from the terms of the Green–Kubo formula that join two different branches at one wave vector, each weighted by a Lorentzian of their difference in frequency with the sum of their widths. It is negligible in simple crystals, but its share grows with temperature, and it can dominate in large or soft cells. Both need the modes' widths, and so the cubic part of the energy.

### Polymorph S134

The structure (18 atoms in the primitive cell) is at rest in the potential, and its harmonic constants come from a supercell of 1674 atoms.

#### How anharmonic it is

Six supercells were drawn at each temperature from the harmonic phonons' own distribution of displacements, with zero-point motion and without modes under 0.3 THz. The measure is the rms of the force that the harmonic constants miss, over the rms of the whole force. The test's supercell is smaller than the phonons', and has harmonic constants of its own. Perturbation theory is taken here to be rough where that passes 0.4.

| T (K) | All atoms | F | Na | Sr | Te |
| --- | --- | --- | --- | --- | --- |
| 100 | 0.250 | 0.296 | 0.278 | 0.182 | 0.168 |
| 300 | 0.350 | 0.395 | 0.390 | 0.249 | 0.279 |
| 600 | 0.539 | 0.611 | 0.600 | 0.377 | 0.370 |

#### Third-order force constants

Each atom of the primitive cell was moved by ±0.03 Å along each axis, together with each atom within 6.38 Å of it, in a supercell of 108 atoms. That took 28,728 supercells. From the force F on a third atom, Φ = −[F(+,+) − F(+,−) − F(−,+) + F(−,−)]/(4h²), where h is the step. The constants were kept for the 19,482 ordered sets of three atoms, the first in the primitive cell, that all lie within that range of one another. They should not depend on the order of the three, and averaging over the orders changed them by 2.07%. They should also sum to zero over any one atom, since moving the whole crystal costs nothing. The cut-off breaks that rule slightly, and restoring it changed them by 1.33%.

#### Widths

A mode decays into two others, or merges with one, at a rate given by the golden rule, and its width is that rate over 2π. The sum runs over a mesh of 360 wave vectors, of which 109 are distinct, with tetrahedra for the conservation of energy. Natural isotopes add a width that doesn't depend on temperature. Widths here are full widths in THz, and a lifetime is τ = 1/(2π × width). These are the optical modes at Γ. The rule fails for a mode that is wider than its frequency, and overstates the isotopes' width in a flat branch. No separate long-range electric term is added to the phonons, so the splitting of longitudinal from transverse optical modes is missing at Γ and rough near it.

| Mode | THz | Width at 100 K | 300 K | 600 K | From isotopes | Lifetime at 300 K (ps) |
| --- | --- | --- | --- | --- | --- | --- |
| 4 | 1.40 | 0.0148 | 0.0559 | 0.1143 | 0.0004 | 2.83 |
| 5 | 1.53 | 0.0109 | 0.0413 | 0.0847 | 0.0004 | 3.81 |
| 6 | 1.82 | 0.0202 | 0.0814 | 0.1679 | 0.0003 | 1.95 |
| 7 | 2.01 | 0.0159 | 0.0603 | 0.1236 | 0.0010 | 2.60 |
| 8 | 2.13 | 0.0145 | 0.0598 | 0.1236 | 0.0012 | 2.61 |
| 9 | 2.18 | 0.0141 | 0.0476 | 0.0964 | 0.0016 | 3.23 |
| 10 | 2.20 | 0.0157 | 0.0534 | 0.1083 | 0.0024 | 2.85 |
| 11 | 2.39 | 0.0086 | 0.0309 | 0.0630 | 0.0011 | 4.98 |
| 12 | 2.51 | 0.0214 | 0.0730 | 0.1480 | 0.0004 | 2.17 |
| 13 | 2.82 | 0.0372 | 0.1233 | 0.2498 | 0.0003 | 1.29 |
| 14 | 2.90 | 0.0221 | 0.0761 | 0.1546 | 0.0003 | 2.09 |
| 15 | 2.97 | 0.0404 | 0.1335 | 0.2699 | 0.0001 | 1.19 |
| 16 | 2.98 | 0.0505 | 0.1736 | 0.3520 | 0.0001 | 0.917 |
| 17 | 3.00 | 0.0317 | 0.1079 | 0.2188 | 0.0001 | 1.47 |
| 18 | 3.07 | 0.0601 | 0.1935 | 0.3903 | 0.0003 | 0.821 |
| 19 | 3.18 | 0.0516 | 0.1754 | 0.3552 | 0.0001 | 0.907 |
| 20 | 3.21 | 0.0225 | 0.0785 | 0.1600 | 0.0001 | 2.02 |
| 21 | 3.41 | 0.0433 | 0.1637 | 0.3355 | 0.0000 | 0.972 |
| 22 | 3.54 | 0.0263 | 0.0835 | 0.1682 | 0.0005 | 1.89 |
| 23 | 3.56 | 0.0255 | 0.0994 | 0.2048 | 0.0008 | 1.59 |
| 24 | 3.77 | 0.0363 | 0.1209 | 0.2449 | 0.0002 | 1.31 |
| 25 | 3.91 | 0.0243 | 0.0796 | 0.1609 | 0.0023 | 1.94 |
| 26 | 3.94 | 0.0185 | 0.0590 | 0.1189 | 0.0028 | 2.57 |
| 27 | 3.94 | 0.0121 | 0.0391 | 0.0790 | 0.0037 | 3.72 |
| 28 | 4.04 | 0.0125 | 0.0388 | 0.0781 | 0.0036 | 3.76 |
| 29 | 4.53 | 0.0733 | 0.2144 | 0.4280 | 0.0001 | 0.742 |
| 30 | 4.59 | 0.0724 | 0.2131 | 0.4258 | 0.0001 | 0.747 |
| 31 | 4.60 | 0.0527 | 0.2020 | 0.4167 | 0.0000 | 0.788 |
| 32 | 4.79 | 0.0350 | 0.1044 | 0.2090 | 0.0000 | 1.52 |
| 33 | 4.87 | 0.1175 | 0.3939 | 0.7980 | 0.0000 | 0.404 |
| 34 | 5.12 | 0.0727 | 0.2329 | 0.4701 | 0.0000 | 0.683 |
| 35 | 5.34 | 0.0792 | 0.2630 | 0.5343 | 0.0000 | 0.605 |
| 36 | 5.71 | 0.0554 | 0.1520 | 0.3014 | 0.0000 | 1.05 |
| 37 | 5.73 | 0.0543 | 0.1484 | 0.2942 | 0.0000 | 1.07 |
| 38 | 6.17 | 0.0836 | 0.2250 | 0.4451 | 0.0000 | 0.707 |
| 39 | 6.25 | 0.0659 | 0.1956 | 0.3921 | 0.0000 | 0.814 |
| 40 | 6.26 | 0.0205 | 0.0620 | 0.1244 | 0.0000 | 2.57 |
| 41 | 6.41 | 0.0358 | 0.1025 | 0.2044 | 0.0000 | 1.55 |
| 42 | 6.64 | 0.0427 | 0.1191 | 0.2366 | 0.0000 | 1.34 |
| 43 | 6.65 | 0.0533 | 0.1406 | 0.2777 | 0.0000 | 1.13 |
| 44 | 6.78 | 0.0357 | 0.0947 | 0.1871 | 0.0000 | 1.68 |
| 45 | 6.79 | 0.1896 | 0.5063 | 1.0004 | 0.0000 | 0.314 |
| 46 | 6.97 | 0.0231 | 0.0608 | 0.1201 | 0.0000 | 2.62 |
| 47 | 7.14 | 0.1228 | 0.3262 | 0.6443 | 0.0000 | 0.488 |
| 48 | 7.17 | 0.0484 | 0.1279 | 0.2525 | 0.0000 | 1.24 |
| 49 | 7.28 | 0.0666 | 0.1732 | 0.3414 | 0.0000 | 0.919 |
| 50 | 7.38 | 0.0389 | 0.1016 | 0.2002 | 0.0000 | 1.57 |
| 51 | 7.50 | 0.0670 | 0.1792 | 0.3544 | 0.0000 | 0.888 |
| 52 | 7.92 | 0.0730 | 0.1842 | 0.3614 | 0.0000 | 0.864 |
| 53 | 9.03 | 0.1613 | 0.3815 | 0.7421 | 0.0003 | 0.417 |
| 54 | 10.06 | 0.1839 | 0.4140 | 0.7994 | 0.0000 | 0.384 |

Over the whole mesh at 300 K, with the branches numbered by frequency and the means weighted by heat capacity:

| Branch | Mean THz | Heat capacity (kJ/(m³ K)) | Mean speed (km/s) | Mean width (THz) | Particle conductivity (mW/(m K)) |
| --- | --- | --- | --- | --- | --- |
| 1 | 1.16 | 31.1 | 1.242 | 0.0541 | 176.9 |
| 2 | 1.25 | 31.1 | 1.338 | 0.0542 | 170.1 |
| 3 | 1.50 | 31.1 | 1.078 | 0.0497 | 150.5 |
| 4 | 1.67 | 31.1 | 0.849 | 0.0495 | 39.3 |
| 5 | 1.82 | 31.1 | 0.890 | 0.0515 | 49.8 |
| 6 | 1.95 | 31.1 | 0.639 | 0.0560 | 18.7 |
| 7 | 2.07 | 31.0 | 0.678 | 0.0519 | 20.8 |
| 8 | 2.18 | 31.0 | 0.586 | 0.0539 | 15.1 |
| 9 | 2.24 | 31.0 | 0.577 | 0.0494 | 16.0 |
| 10 | 2.42 | 30.9 | 0.584 | 0.0534 | 15.8 |
| 11 | 2.51 | 30.9 | 0.600 | 0.0562 | 16.4 |
| 12 | 2.61 | 30.9 | 0.640 | 0.0641 | 15.3 |
| 13 | 2.75 | 30.8 | 0.769 | 0.0731 | 21.3 |
| 14 | 2.85 | 30.8 | 0.671 | 0.0850 | 13.1 |
| 15 | 2.98 | 30.7 | 0.410 | 0.0935 | 4.2 |
| 16 | 3.10 | 30.7 | 0.390 | 0.0999 | 4.2 |
| 17 | 3.17 | 30.7 | 0.307 | 0.1208 | 1.8 |
| 18 | 3.24 | 30.6 | 0.406 | 0.1172 | 3.0 |
| 19 | 3.32 | 30.6 | 0.380 | 0.1154 | 2.5 |
| 20 | 3.39 | 30.6 | 0.420 | 0.1139 | 3.2 |
| 21 | 3.48 | 30.5 | 0.436 | 0.1181 | 3.3 |
| 22 | 3.56 | 30.5 | 0.419 | 0.1029 | 3.5 |
| 23 | 3.67 | 30.4 | 0.454 | 0.1095 | 3.8 |
| 24 | 3.75 | 30.4 | 0.462 | 0.1384 | 3.2 |
| 25 | 3.92 | 30.3 | 0.441 | 0.1071 | 3.5 |
| 26 | 3.99 | 30.3 | 0.403 | 0.1043 | 3.3 |
| 27 | 4.07 | 30.2 | 0.326 | 0.1094 | 2.1 |
| 28 | 4.22 | 30.2 | 0.723 | 0.1356 | 10.3 |
| 29 | 4.37 | 30.1 | 0.619 | 0.1640 | 4.9 |
| 30 | 4.49 | 30.0 | 0.595 | 0.1835 | 4.0 |
| 31 | 4.61 | 29.9 | 0.473 | 0.1828 | 2.5 |
| 32 | 4.75 | 29.9 | 0.587 | 0.2031 | 3.2 |
| 33 | 4.93 | 29.7 | 0.599 | 0.2780 | 3.5 |
| 34 | 5.15 | 29.6 | 0.718 | 0.2735 | 3.9 |
| 35 | 5.40 | 29.4 | 0.733 | 0.2233 | 4.6 |
| 36 | 5.50 | 29.4 | 0.713 | 0.2182 | 5.1 |
| 37 | 5.73 | 29.2 | 0.721 | 0.2502 | 4.2 |
| 38 | 6.06 | 29.0 | 0.506 | 0.1948 | 2.4 |
| 39 | 6.26 | 28.8 | 0.256 | 0.1485 | 0.8 |
| 40 | 6.35 | 28.8 | 0.277 | 0.1366 | 1.0 |
| 41 | 6.48 | 28.7 | 0.434 | 0.1693 | 2.0 |
| 42 | 6.63 | 28.5 | 0.308 | 0.1597 | 1.2 |
| 43 | 6.73 | 28.5 | 0.362 | 0.2202 | 1.6 |
| 44 | 6.83 | 28.4 | 0.407 | 0.2047 | 2.2 |
| 45 | 6.96 | 28.3 | 0.569 | 0.1467 | 4.5 |
| 46 | 7.09 | 28.2 | 0.466 | 0.1255 | 4.1 |
| 47 | 7.19 | 28.1 | 0.469 | 0.1505 | 4.0 |
| 48 | 7.33 | 28.0 | 0.481 | 0.1709 | 3.2 |
| 49 | 7.45 | 27.9 | 0.584 | 0.1618 | 4.4 |
| 50 | 7.57 | 27.8 | 0.655 | 0.1651 | 5.9 |
| 51 | 7.73 | 27.6 | 0.672 | 0.1987 | 5.2 |
| 52 | 8.18 | 27.2 | 1.218 | 0.2050 | 16.8 |
| 53 | 9.05 | 26.4 | 0.179 | 0.2886 | 0.2 |
| 54 | 9.43 | 26.0 | 1.290 | 0.2912 | 9.0 |

The heat capacity comes to 1.60 MJ/(m³ K), and the last column to 0.895 W/(m K). The mean mode moves at 0.59 km/s and has a width of 0.14 THz, against a mean spacing between branches of 10.60/54 = 0.20 THz. Weighted by the particle conductivity, the median speed is 1.79 km/s, the median lifetime 4.9 ps and the median mean free path 9.3 nm.

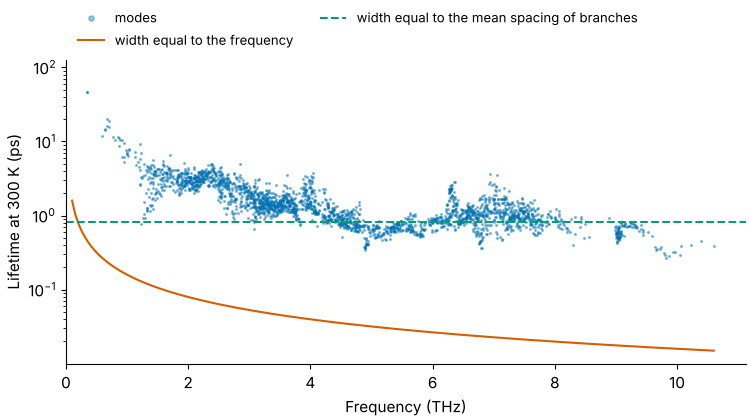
The lifetimes at 300 K of 2,500 modes of S134, picked at random from the mesh's distinct wave vectors. Modes below the dashed line overlap their neighbours, as do some above it where branches crowd. Below the solid line a mode would hardly oscillate, and none of those drawn lies there.

#### The conductivity

Conductivities are in W/(m K). x, y and z are the Cartesian axes in which the conventional cell's unit vectors are a = (1.000, 0.000, 0.000), b = (0.000, 1.000, 0.000), c = (−0.012, 0.000, 1.000).

| T (K) | xx | yy | zz | yz | xz | xy | Mean as particles | Mean between branches | Mean in total | Width ÷ frequency, capped at 100%, mean by heat capacity |
| --- | --- | --- | --- | --- | --- | --- | --- | --- | --- | --- |
| 50 | 9.384 | 7.931 | 7.527 | 0.000 | −1.013 | 0.000 | 8.241 | 0.040 | 8.281 | 0.4% |
| 100 | 3.513 | 2.931 | 2.743 | 0.000 | −0.320 | 0.000 | 2.947 | 0.115 | 3.062 | 1.0% |
| 150 | 2.299 | 1.918 | 1.787 | 0.000 | −0.189 | 0.000 | 1.843 | 0.158 | 2.001 | 1.5% |
| 200 | 1.768 | 1.479 | 1.376 | 0.000 | −0.136 | 0.000 | 1.357 | 0.184 | 1.541 | 2.0% |
| 300 | 1.267 | 1.065 | 0.992 | 0.000 | −0.088 | 0.000 | 0.895 | 0.213 | 1.108 | 3.1% |
| 400 | 1.023 | 0.864 | 0.807 | 0.000 | −0.066 | 0.000 | 0.670 | 0.228 | 0.898 | 4.1% |
| 500 | 0.876 | 0.745 | 0.699 | 0.000 | −0.053 | 0.000 | 0.535 | 0.238 | 0.773 | 5.2% |
| 600 | 0.778 | 0.665 | 0.628 | 0.000 | −0.044 | 0.000 | 0.446 | 0.245 | 0.691 | 6.2% |
| 750 | 0.679 | 0.585 | 0.558 | 0.000 | −0.036 | 0.000 | 0.357 | 0.251 | 0.607 | 7.8% |
| 900 | 0.612 | 0.530 | 0.512 | 0.000 | −0.030 | 0.000 | 0.297 | 0.254 | 0.552 | 9.3% |

At 300 K the principal values are 0.966, 1.07 and 1.29, and the terms between branches give 19% of the mean. From 300 to 600 K the mean goes as T to the power −0.68, where particles with a classical heat capacity would give −1. The value at 50 K hangs on few modes, and is the least sure.

With the heat capacity C, the mean conductivity gives the diffusivity κ/C, which sets how fast a change of temperature spreads, and the effusivity √(κC), which sets how much heat a surface takes up.

| T (K) | κ (W/(m K)) | C (MJ/(m³ K)) | Diffusivity (mm²/s) | Effusivity (W √s/(m² K)) |
| --- | --- | --- | --- | --- |
| 100 | 3.06 | 1.14 | 2.69 | 1870 |
| 300 | 1.11 | 1.60 | 0.691 | 1330 |
| 600 | 0.691 | 1.67 | 0.414 | 1070 |

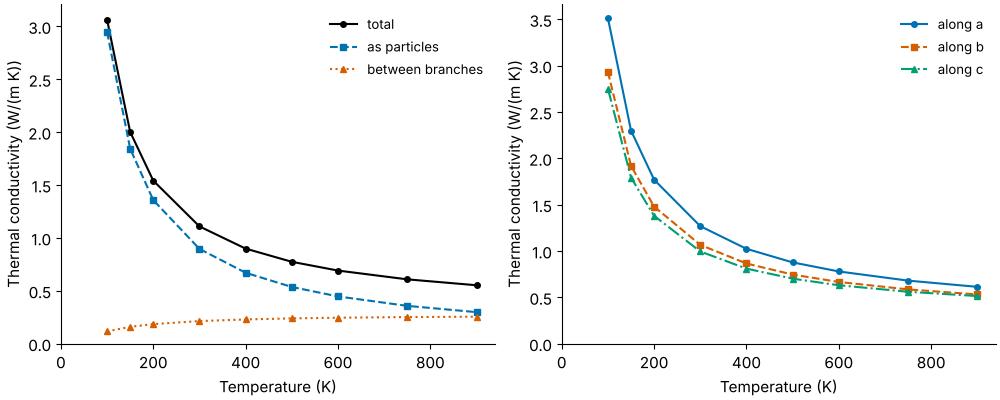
The lattice's thermal conductivity of S134, from the first run (on a mesh, with Lorentzian lines), as the mean over directions with its two parts (left), and in total along the conventional cell's axes (right).

#### Which phonons carry it

| Frequency (THz) | Particle conductivity at 300 K (mW/(m K)) |
| --- | --- |
| 0.00 to 0.53 | 69.3 |
| 0.53 to 1.06 | 256.7 |
| 1.06 to 1.59 | 188.4 |
| 1.59 to 2.12 | 108.0 |
| 2.12 to 2.65 | 81.1 |
| 2.65 to 3.18 | 45.2 |
| 3.18 to 3.71 | 19.9 |
| 3.71 to 4.24 | 18.4 |
| 4.24 to 4.77 | 17.2 |
| 4.77 to 5.30 | 9.7 |
| 5.30 to 5.83 | 12.2 |
| 5.83 to 6.36 | 4.5 |
| 6.36 to 6.89 | 7.6 |
| 6.89 to 7.42 | 17.6 |
| 7.42 to 7.95 | 13.9 |
| 7.95 to 8.48 | 12.4 |
| 8.48 to 9.01 | 4.1 |
| 9.01 to 9.54 | 4.9 |
| 9.54 to 10.07 | 3.3 |
| 10.07 to 10.60 | 1.0 |

| Mean free path up to (nm) | Share of the particle conductivity |
| --- | --- |
| 0.24 | 0.2% |
| 0.48 | 2.2% |
| 0.96 | 10.4% |
| 1.9 | 19.1% |
| 3.9 | 32.8% |
| 7.7 | 46.5% |
| 15 | 61.5% |
| 31 | 78.8% |
| 62 | 92.5% |

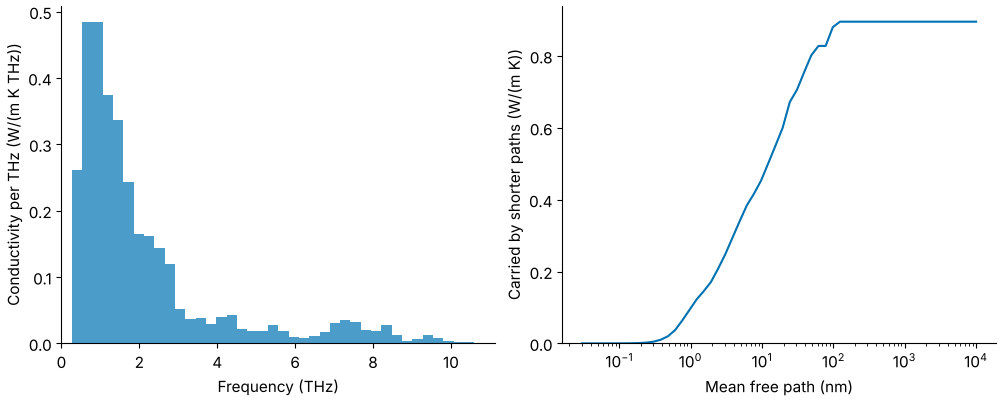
Which phonons of S134 carry the particle part of the conductivity at 300 K, by frequency (left) and accumulated over mean free path (right). Half of it comes from under 1.4 THz, and half from paths shorter than 9.3 nm.

Walls a distance L apart add a rate of about v/L to each mode. This is the mean conductivity with them, taking the terms between branches as unchanged, beside that of an isotopically pure crystal.

| T (K) | Large crystal | L = 10 nm | L = 30 nm | L = 100 nm | L = 1,000 nm | No isotopes |
| --- | --- | --- | --- | --- | --- | --- |
| 100 | 3.06 | 0.916 | 1.43 | 2.05 | 2.85 | 3.12 |
| 300 | 1.11 | 0.689 | 0.850 | 0.987 | 1.09 | 1.11 |
| 600 | 0.691 | 0.538 | 0.608 | 0.656 | 0.686 | 0.692 |

#### Convergence

At 300 K, as means over directions in W/(m K):

| Run | Wave vectors | Range of the constants (Å) | As particles | Between branches | Total |
| --- | --- | --- | --- | --- | --- |
| Main | 360 | 6.38 | 0.895 | 0.213 | 1.108 |
| Coarser mesh | 128 | 6.38 | 0.798 | 0.228 | 1.026 |
| Coarser mesh and shorter range | 128 | 5.23 | 0.824 | 0.228 | 1.052 |

The bar below also uses the test against r²SCAN+rVV10 that was made for the thermal expansion, in which the potential's harmonic forces were 0.98 times DFT's, and its anharmonic ones 0.96 times.

The runs' differences give an error bar on the mean at 300 K. Where the finer mesh gives more, what a mesh misses is taken to go as its spacing. The particle part goes as the harmonic constants to the power 3.5, over the square of the cubic ones, and the coherence roughly as the root of the harmonic ones. Scaling each set to match DFT's forces gives the last two rows.

| Source | Arithmetic | Change (W/(m K)) |
| --- | --- | --- |
| Mesh, carried on to an endless one | (1.108 − 1.026)/(∛(360/128) − 1) | 0.199 |
| Range of the constants | 1.052 − 1.026 | 0.026 |
| The potential against DFT, in the particle part | 0.895 × (0.96²/0.98^3.5 − 1) | −0.010 |
| The potential against DFT, in the coherence | 0.213 × (1/√0.98 − 1) | 0.002 |

The root of the sum of their squares is 0.201 W/(m K).

A finite mesh misses the longest sound waves, and relaxation times treat collisions that keep the crystal momentum as if they resisted the flow. Both tend to make the value too low, and leaving out four-phonon scattering and defects makes it too high.

### The polymorph's values

At 300 K the mean is 1.11 ± 0.20 W/(m K). That bar is the mean's alone, and covers the mesh and the range of the third-order constants, and the potential's difference from DFT. It doesn't cover the harmonic supercell's size, four-phonon scattering, the shift of frequencies with temperature or defects, which may matter more.

At 300 K S134 conducts 1.27, 1.07 and 0.994 W/(m K) along its conventional axes a, b and c. Half of its particle part comes from mean free paths under 9.3 nm, and grains of 30 nm would bring the mean down to 0.850 W/(m K).

In S134 54% of the rms force at 600 K isn't harmonic, so its values at that temperature and above are rough. No separate long-range electric term is added to the phonons, so the splitting of longitudinal from transverse optical modes is missing at Γ and rough near it. The values are for a perfect crystal, and assume that the phase survives at each temperature.

The mesh misses the longest sound waves, which its part of the bar doesn't cover. In other structures that left the conductivity too low as a rule, most of all when cold.

## Inelastic neutron scattering of polymorph S134

The phonons here are calculated in the learned interatomic potential that was used for the structure search.

A neutron that creates a phonon loses that phonon's energy, so the scattering at each momentum transfer Q maps the spectrum. For one mode of angular frequency ω and eigenvector e, the strength is |Σ b·exp(−Q·U·Q/2)·(Q·e)/√m|²·(n + 1)·ħ/(2ω). Σ runs over the primitive cell's N atoms, b is the natural element's coherent scattering length in pymatgen's table, U the atom's mean square displacement, m its mass and n the mode's occupation. The dynamical matrix is taken at Q with the atoms' positions in its phases, so e already holds the phase factor through which the atoms interfere. S(Q, E) is the sum of the strengths in an energy bin, averaged over the directions of Q, and divided by N and by the bin's width. Modes under 0.1 THz are left out.

### Polymorph S134

The phonons are the learned potential's, from a supercell of 1674 atoms. In each of 40 shells of Q, 0.25 1/Å thick, 100 vectors were drawn at random. The table gives S(Q, E) in thousandths of fm² per meV and atom, averaged over ranges of Q in 1/Å. Empty rows are skipped. Below the optical modes the scattering comes from few of the vectors, and is the least sure. Warming fills the low modes, but its thermal factor also weakens every one-phonon line, so the warm spectrum can lie under the cold one at high energies.

| Energy (meV) | 20 K, Q 0 to 2 | 20 K, Q 2 to 4 | 20 K, Q 4 to 6 | 20 K, Q 6 to 8 | 20 K, Q 8 to 10 | 300 K, Q 2 to 10 |
| --- | --- | --- | --- | --- | --- | --- |
| 0.0 to 1.1 | 0.1 | 2.8 | 21.1 | 22.8 | 3.8 | 97.3 |
| 1.1 to 2.3 | 0.1 | 6.0 | 15.6 | 38.2 | 65.5 | 158.7 |
| 2.3 to 3.4 | 0.2 | 18.8 | 19.0 | 32.3 | 69.1 | 144.5 |
| 3.4 to 4.6 | 0.6 | 12.6 | 48.2 | 62.7 | 111.7 | 196.4 |
| 4.6 to 5.7 | 2.8 | 28.2 | 70.8 | 98.4 | 158.2 | 245.9 |
| 5.7 to 6.8 | 4.3 | 37.5 | 90.4 | 160.5 | 244.3 | 309.7 |
| 6.8 to 8.0 | 4.0 | 41.5 | 96.7 | 178.8 | 261.2 | 287.6 |
| 8.0 to 9.1 | 4.1 | 40.7 | 96.3 | 171.2 | 282.4 | 263.7 |
| 9.1 to 10.3 | 2.9 | 26.2 | 65.7 | 126.8 | 190.5 | 168.3 |
| 10.3 to 11.4 | 4.5 | 37.0 | 96.0 | 167.6 | 235.1 | 197.9 |
| 11.4 to 12.5 | 3.8 | 33.7 | 73.5 | 136.3 | 201.4 | 141.6 |
| 12.5 to 13.7 | 5.2 | 45.7 | 107.5 | 182.9 | 267.4 | 179.4 |
| 13.7 to 14.8 | 4.8 | 42.5 | 104.9 | 187.3 | 261.5 | 171.9 |
| 14.8 to 16.0 | 2.9 | 29.9 | 68.4 | 120.6 | 163.0 | 104.9 |
| 16.0 to 17.1 | 3.7 | 29.6 | 70.8 | 123.8 | 193.4 | 114.2 |
| 17.1 to 18.2 | 2.4 | 20.2 | 48.3 | 82.8 | 122.4 | 67.5 |
| 18.2 to 19.4 | 2.9 | 28.1 | 59.8 | 110.2 | 171.9 | 85.8 |
| 19.4 to 20.5 | 2.1 | 18.5 | 40.2 | 68.9 | 105.6 | 52.8 |
| 20.5 to 21.7 | 2.0 | 11.5 | 26.9 | 49.6 | 68.4 | 36.3 |
| 21.7 to 22.8 | 1.7 | 15.4 | 36.8 | 63.0 | 95.6 | 47.7 |
| 22.8 to 23.9 | 1.7 | 12.1 | 32.1 | 54.1 | 81.4 | 37.8 |
| 23.9 to 25.1 | 1.2 | 7.3 | 19.5 | 34.5 | 46.6 | 22.6 |
| 25.1 to 26.2 | 3.7 | 23.5 | 56.4 | 91.9 | 128.2 | 60.5 |
| 26.2 to 27.4 | 4.5 | 24.0 | 63.3 | 111.2 | 152.9 | 70.7 |
| 27.4 to 28.5 | 6.3 | 28.1 | 79.6 | 136.2 | 180.6 | 87.8 |
| 28.5 to 29.6 | 4.3 | 20.3 | 62.6 | 104.1 | 142.9 | 63.8 |
| 29.6 to 30.8 | 6.1 | 27.8 | 75.8 | 133.4 | 177.4 | 79.3 |
| 30.8 to 31.9 | 3.7 | 20.5 | 53.2 | 101.5 | 130.8 | 58.3 |
| 31.9 to 33.1 | 1.4 | 8.6 | 20.0 | 37.3 | 51.9 | 21.9 |
| 33.1 to 34.2 | 1.0 | 7.2 | 19.6 | 30.6 | 46.7 | 18.5 |
| 34.2 to 35.3 | 0.2 | 2.1 | 6.0 | 7.8 | 11.1 | 5.1 |
| 35.3 to 36.5 | 0.1 | 0.3 | 2.3 | 1.7 | 5.2 | 1.7 |
| 36.5 to 37.6 | 2.1 | 12.4 | 34.5 | 59.8 | 82.1 | 33.2 |
| 37.6 to 38.8 | 1.2 | 5.8 | 14.1 | 27.7 | 41.0 | 15.1 |
| 38.8 to 39.9 | 0.3 | 2.2 | 7.0 | 10.1 | 14.1 | 5.9 |
| 39.9 to 41.0 | 0.2 | 1.5 | 3.2 | 7.1 | 7.8 | 3.3 |
| 41.0 to 42.2 | 0.1 | 0.8 | 2.0 | 4.1 | 5.3 | 2.1 |
| 42.2 to 43.3 | 0.0 | 0.1 | 0.3 | 0.4 | 1.4 | 0.3 |
| 43.3 to 44.5 | 0.0 | 0.1 | 0.2 | 0.8 | 0.5 | 0.3 |

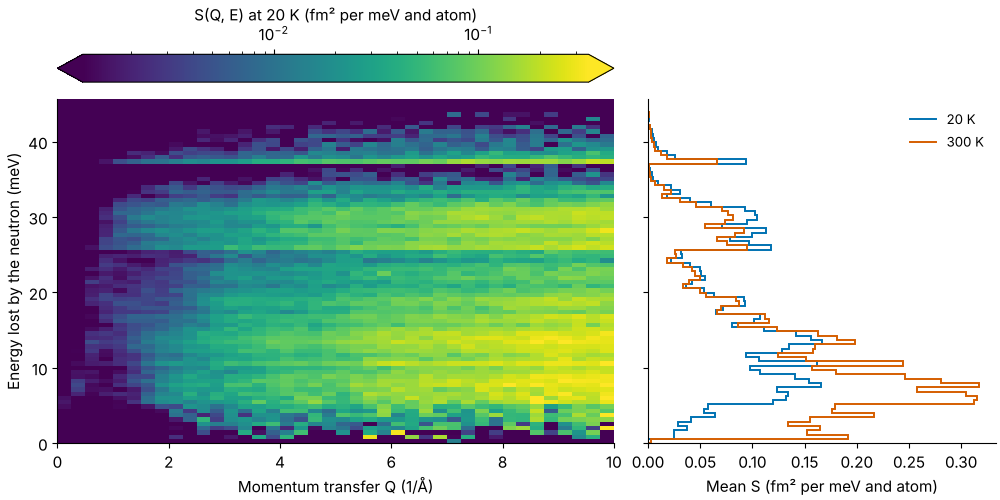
The coherent one-phonon scattering by a powder of S134 at 20 K (left, on a logarithmic scale), and its mean over Q from 2 to 10 1/Å at two temperatures (right). The speckle comes from sampling 100 vectors in each shell of Q.

These are the peaks of the mean spectrum at 20 K. A peak is a bin, 0.57 meV wide, that stands over three combined standard errors above the dip between it and any higher one. The search starts after the first bin that lies wholly above 0.1 THz, and at most the ten highest are listed.

| Energy (meV) | THz | S (fm² per meV and atom) | Standard error of S over ten batches of directions |
| --- | --- | --- | --- |
| 7.7 | 1.86 | 0.1654 | ±0.0067 |
| 10.5 | 2.55 | 0.1619 | ±0.0034 |
| 13.4 | 3.24 | 0.1666 | ±0.0027 |
| 16.8 | 4.07 | 0.1070 | ±0.0025 |
| 18.5 | 4.48 | 0.0931 | ±0.0031 |
| 21.9 | 5.31 | 0.0544 | ±0.0022 |
| 25.9 | 6.27 | 0.1181 | ±0.0032 |
| 28.2 | 6.82 | 0.1132 | ±0.0035 |
| 29.9 | 7.24 | 0.1047 | ±0.0032 |
| 37.3 | 9.03 | 0.0937 | ±0.0032 |

### Limits

As a test, six supercells were drawn from the harmonic phonons' own distribution of displacements, with zero-point motion. This is the rms force that the harmonic constants miss in them, as a share of the whole, at the first of 100, 300 and 600 K where it passes 40%. The test's supercell is smaller than the phonons', and has harmonic constants of its own. A large share need not shift an element's mean frequency much.

| T (K) | All atoms of S134 | F | Na | Sr | Te |
| --- | --- | --- | --- | --- | --- |
| 600 | 54% | 61% | 60% | 38% | 37% |

The bars cover the sampling alone. Incoherent scattering, absorption, scattering by several phonons and the modes' widths are left out, as is which Q and E an instrument can reach. In S134 54% of the rms force at 600 K isn't harmonic, so its values at that temperature and above are rough. No separate long-range electric term is added to the phonons, so the splitting of longitudinal from transverse optical modes is missing at Γ and rough near it.

## Powder patterns and thermal motion of polymorph S134

DFT here is VASP in r²SCAN+rVV10.

The phonons here are calculated in the learned interatomic potential that was used for the structure search.

A powder pattern is how a laboratory would recognise the phase. The lines' places follow from the cell by Bragg's law, λ = 2d sin θ, and their strengths from the structure factor F = Σ f·exp(−2π² g·U·g)·exp(2πi g·r), summed over the atoms. Here g is the reciprocal vector of length 1/d, r an atom's place, U its tensor of mean square displacements, and f its scattering strength. For X-rays f starts at the atomic number and falls with sin θ/λ, and for neutrons it's a fixed length, which doesn't grow with the atomic number. Both come from standard tables for neutral, natural atoms. The wavelength is set to λ = 1.5406 Å (copper Kα₁) throughout.

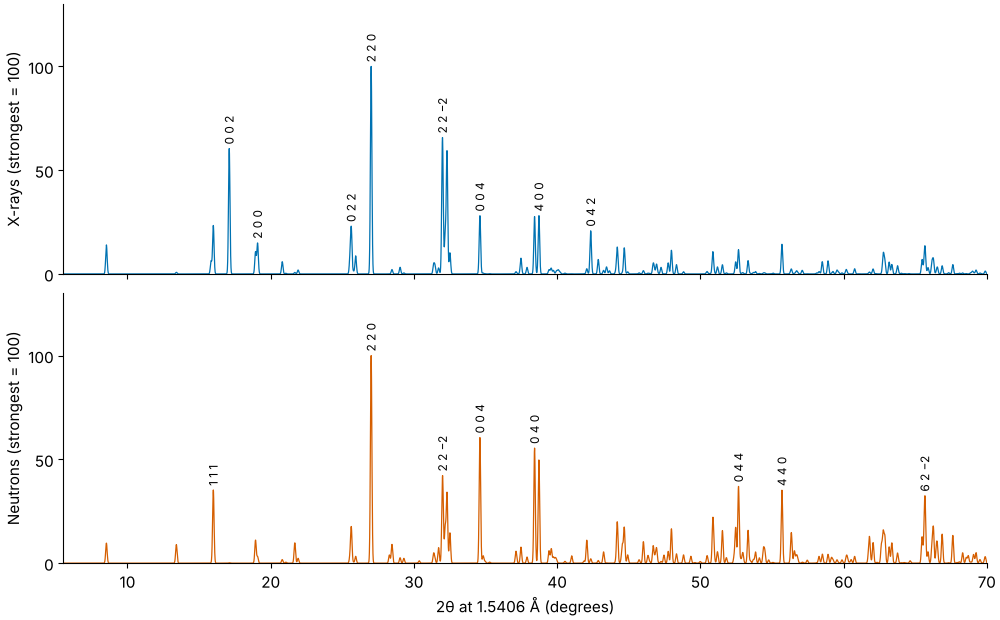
The calculated powder pattern of S134, for X-rays (top) and neutrons (bottom). Lines are given a full width of 0.12°, and some strong peaks are labelled, in the conventional cell of S134, by the reflection that adds the most at their top.

### Polymorph S134

DFT's static cell, in C2/m, has a = 9.217, b = 9.283 and c = 10.274 Å, with α = 90.0°, β = 91.1° and γ = 90.0°. The thermal strain comes from the learned potential's phonons in twelve strained cells. To first order it is the elastic compliance times Σ E·γ/V, where E is a mode's energy with its zero-point part, γ its Grüneisen tensor and V the volume. At 300 K that gives 0.84%, 0.86% and 0.84% along a, b and c. The cell then has a = 9.294, b = 9.364 and c = 10.361 Å, with α = 90.0°, β = 90.9° and γ = 90.0°, which is 2.6% larger in volume. The fractional coordinates are left as DFT's.

#### Thermal motion

An atom of mass m has U = Σ E·e·e*/(m·ω²), averaged over the mesh's wave vectors and summed over the branches, where E is a mode's energy with its zero-point part and e the atom's part of its eigenvector. These come from the learned potential's harmonic phonons, on a mesh of 12×12×8. A finite mesh misses a little of the longest waves' motion. At 300 K the distinct sites have the following, in Å², with B = 8π²U for the mean.

| Element and Wyckoff letter | x | y | z | Least U | Middle | Greatest | Mean U | B |
| --- | --- | --- | --- | --- | --- | --- | --- | --- |
| F i | 0.6771 | 0.0000 | 0.9952 | 0.0121 | 0.0214 | 0.0250 | 0.0195 | 1.54 |
| F i | 0.7494 | 0.0000 | 0.5331 | 0.0137 | 0.0144 | 0.0153 | 0.0145 | 1.15 |
| Na i | 0.2508 | 0.0000 | 0.7929 | 0.0189 | 0.0325 | 0.0337 | 0.0283 | 2.24 |
| Na f | 0.2500 | 0.7500 | 0.5000 | 0.0143 | 0.0190 | 0.0228 | 0.0187 | 1.48 |
| Na c | 0.0000 | 0.0000 | 0.5000 | 0.0136 | 0.0188 | 0.0212 | 0.0179 | 1.41 |
| Na g | 0.5000 | 0.1661 | 0.0000 | 0.0139 | 0.0243 | 0.0264 | 0.0215 | 1.70 |
| Na d | 0.5000 | 0.0000 | 0.5000 | 0.0137 | 0.0205 | 0.0249 | 0.0197 | 1.56 |
| Sr i | 0.2430 | 0.0000 | 0.2252 | 0.0098 | 0.0120 | 0.0126 | 0.0115 | 0.91 |
| Te j | 0.5063 | 0.2532 | 0.7209 | 0.0096 | 0.0128 | 0.0177 | 0.0134 | 1.06 |

| T (K) | Mean U of F | Mean U of Na | Mean U of Sr | Mean U of Te |
| --- | --- | --- | --- | --- |
| 0 | 0.0048 | 0.0054 | 0.0020 | 0.0018 |
| 100 | 0.0073 | 0.0087 | 0.0042 | 0.0047 |
| 200 | 0.0119 | 0.0150 | 0.0078 | 0.0090 |
| 300 | 0.0170 | 0.0218 | 0.0115 | 0.0134 |
| 400 | 0.0223 | 0.0288 | 0.0152 | 0.0178 |
| 600 | 0.0329 | 0.0428 | 0.0228 | 0.0266 |
| 900 | 0.0491 | 0.0640 | 0.0341 | 0.0398 |

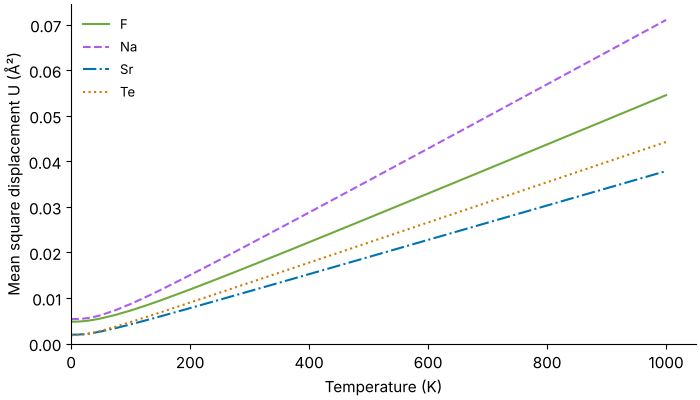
The harmonic mean square displacement along one direction in S134, averaged over directions and over each element's atoms. What remains at 0 K is zero-point motion.

#### The strongest X-ray line, worked through

For 2 2 0, d = 3.2980 Å, so 2θ = 27.01° and sin θ/λ = 0.1516 per Å. Each element's sum is over its atoms in the calculated cell of 18, and holds their phases and thermal factors.

| Element | f (electrons) | Sum, real part | Imaginary part |
| --- | --- | --- | --- |
| F | 7.53 | −3.117 | 0.000 |
| Na | 9.00 | 1.042 | 0.000 |
| Sr | 32.08 | −1.950 | 0.000 |
| Te | 44.74 | −3.888 | 0.000 |

Adding f times each sum gives |F| = 250.6 electrons. The line's strength is |F|² times the number of equivalent reflections, 4, times the Lorentz and polarisation factor (1 + cos²2θ)/(sin²θ·cos θ) = 33.8. Neutrons have the same form without the factor 1 + cos²2θ.

#### Lines

From 2θ = 3.1° to 70°, 148 distinct reflections reach 1% of the strongest for X-rays or for neutrons. Reflections that overlap are listed apart.

| h k l | d (Å) | 2θ (°) | Equivalents | X-ray F (electrons) | X-ray strength (strongest = 100) | Neutron F (fm) | Neutron strength (strongest = 100) |
| --- | --- | --- | --- | --- | --- | --- | --- |
| 0 0 1 | 10.3593 | 8.53 | 2 | 40.7 | 14.0 | 7.1 | 9.6 |
| 1 1 0 | 6.5960 | 13.41 | 4 | 10.7 | 0.8 | 7.6 | 8.9 |
| 1 1 −1 | 5.5913 | 15.84 | 4 | 35.8 | 6.2 | 1.0 | 0.1 |
| 1 1 1 | 5.5369 | 15.99 | 4 | 70.2 | 23.3 | 17.9 | 35.3 |
| 0 0 2 | 5.1797 | 17.11 | 2 | 171.3 | 60.4 | 2.1 | 0.2 |
| 0 2 0 | 4.6818 | 18.94 | 2 | 79.4 | 10.5 | 16.7 | 11.1 |
| 2 0 0 | 4.6465 | 19.09 | 2 | 94.7 | 14.8 | 8.9 | 3.1 |
| 0 2 1 | 4.2663 | 20.80 | 4 | 40.0 | 4.4 | 4.8 | 1.5 |
| 2 0 −1 | 4.2639 | 20.82 | 2 | 33.4 | 1.5 | 2.3 | 0.2 |
| 1 1 −2 | 4.0953 | 21.68 | 4 | 16.8 | 0.7 | 12.7 | 9.8 |
| 1 1 2 | 4.0525 | 21.91 | 4 | 27.8 | 1.9 | 6.2 | 2.3 |
| 2 0 −2 | 3.4852 | 25.54 | 2 | 88.7 | 7.0 | 11.3 | 2.8 |
| 0 2 2 | 3.4732 | 25.63 | 4 | 109.5 | 21.3 | 19.6 | 17.0 |
| 0 0 3 | 3.4531 | 25.78 | 2 | 36.5 | 1.2 | 4.3 | 0.4 |
| 2 0 2 | 3.4329 | 25.93 | 2 | 100.2 | 8.7 | 12.3 | 3.3 |
| 2 2 0 | 3.2980 | 27.01 | 4 | 250.6 | 100.0 | 50.1 | 100.0 |
| 2 2 −1 | 3.1524 | 28.29 | 4 | 1.4 | 0.0 | 10.4 | 3.9 |
| 2 2 1 | 3.1328 | 28.47 | 4 | 38.6 | 2.1 | 15.8 | 9.0 |
| 1 1 −3 | 3.0729 | 29.03 | 4 | 48.5 | 3.2 | 8.7 | 2.6 |
| 1 1 3 | 3.0458 | 29.30 | 4 | 19.1 | 0.5 | 8.2 | 2.3 |
| 3 1 0 | 2.9409 | 30.37 | 4 | 0.9 | 0.0 | 6.0 | 1.1 |
| 1 3 −1 | 2.8487 | 31.38 | 4 | 61.0 | 4.3 | 12.2 | 4.5 |
| 1 3 1 | 2.8414 | 31.46 | 4 | 36.1 | 1.5 | 7.2 | 1.6 |
| 3 1 −1 | 2.8399 | 31.48 | 4 | 44.8 | 2.3 | 2.8 | 0.2 |
| 3 1 1 | 2.8185 | 31.72 | 4 | 50.7 | 2.9 | 15.9 | 7.5 |
| 2 2 −2 | 2.7957 | 31.99 | 4 | 225.9 | 56.6 | 32.8 | 31.2 |
| 2 0 −3 | 2.7920 | 32.03 | 2 | 149.9 | 12.4 | 31.5 | 14.3 |
| 0 2 3 | 2.7790 | 32.18 | 4 | 130.7 | 18.7 | 24.2 | 16.8 |
| 2 2 2 | 2.7684 | 32.31 | 4 | 232.1 | 58.5 | 34.3 | 33.4 |
| 2 0 3 | 2.7516 | 32.51 | 2 | 137.9 | 10.2 | 32.2 | 14.6 |
| 0 0 4 | 2.5898 | 34.61 | 2 | 245.2 | 28.1 | 69.5 | 60.6 |
| 3 1 −2 | 2.5735 | 34.83 | 4 | 4.6 | 0.0 | 12.0 | 3.5 |
| 1 1 −4 | 2.4196 | 37.13 | 4 | 36.9 | 1.1 | 16.2 | 5.8 |
| 2 2 −3 | 2.3980 | 37.47 | 4 | 97.5 | 7.5 | 18.9 | 7.7 |
| 2 2 3 | 2.3722 | 37.90 | 4 | 64.3 | 3.2 | 11.8 | 2.9 |
| 0 4 0 | 2.3409 | 38.42 | 2 | 272.9 | 27.7 | 73.2 | 55.5 |
| 4 0 0 | 2.3233 | 38.73 | 2 | 277.5 | 28.1 | 69.8 | 49.7 |
| 0 4 1 | 2.2833 | 39.43 | 4 | 53.4 | 2.0 | 17.3 | 5.9 |
| 4 0 −1 | 2.2744 | 39.59 | 2 | 79.2 | 2.2 | 25.9 | 6.6 |
| 0 2 4 | 2.2662 | 39.74 | 4 | 49.4 | 1.7 | 12.0 | 2.8 |
| 4 0 1 | 2.2596 | 39.86 | 2 | 12.1 | 0.1 | 14.8 | 2.1 |
| 3 1 −3 | 2.2551 | 39.95 | 4 | 41.8 | 1.2 | 9.0 | 1.5 |
| 2 0 4 | 2.2477 | 40.08 | 2 | 73.2 | 1.8 | 1.7 | 0.0 |
| 3 3 0 | 2.1987 | 41.02 | 4 | 9.8 | 0.1 | 13.8 | 3.5 |
| 3 3 −1 | 2.1555 | 41.88 | 4 | 14.0 | 0.1 | 7.6 | 1.0 |
| 3 3 1 | 2.1461 | 42.07 | 4 | 64.2 | 2.5 | 25.1 | 11.1 |
| 0 4 2 | 2.1332 | 42.34 | 4 | 159.2 | 15.2 | 8.5 | 1.3 |
| 4 0 −2 | 2.1319 | 42.36 | 2 | 143.8 | 6.2 | 10.1 | 0.9 |
| 4 0 2 | 2.1079 | 42.87 | 2 | 154.7 | 7.0 | 12.2 | 1.3 |
| 2 4 0 | 2.0906 | 43.24 | 4 | 55.0 | 1.7 | 18.0 | 5.4 |
| 4 2 0 | 2.0811 | 43.45 | 4 | 77.5 | 3.4 | 2.7 | 0.1 |
| 0 0 5 | 2.0719 | 43.65 | 2 | 73.7 | 1.5 | 2.7 | 0.1 |
| 2 4 −1 | 2.0520 | 44.10 | 4 | 47.7 | 1.2 | 7.4 | 0.9 |
| 2 2 −4 | 2.0476 | 44.20 | 4 | 147.7 | 11.9 | 34.0 | 18.7 |
| 4 2 1 | 2.0350 | 44.48 | 4 | 3.8 | 0.0 | 9.9 | 1.6 |
| 3 3 −2 | 2.0318 | 44.56 | 4 | 33.0 | 0.6 | 22.7 | 8.2 |
| 2 2 4 | 2.0263 | 44.69 | 4 | 154.0 | 12.6 | 32.8 | 17.0 |
| 3 3 2 | 2.0161 | 44.93 | 4 | 44.2 | 1.0 | 15.9 | 4.0 |
| 1 1 −5 | 1.9828 | 45.72 | 4 | 32.4 | 0.5 | 10.4 | 1.6 |
| 1 1 5 | 1.9706 | 46.02 | 4 | 56.8 | 1.6 | 26.2 | 10.3 |
| 3 1 −4 | 1.9577 | 46.34 | 4 | 26.5 | 0.3 | 15.7 | 3.7 |
| 1 3 4 | 1.9441 | 46.68 | 4 | 28.6 | 0.4 | 10.1 | 1.5 |
| 2 4 −2 | 1.9433 | 46.71 | 4 | 90.5 | 3.9 | 20.8 | 6.4 |
| 4 2 −2 | 1.9403 | 46.78 | 4 | 62.2 | 1.9 | 4.7 | 0.3 |
| 0 4 3 | 1.9376 | 46.85 | 4 | 9.2 | 0.0 | 14.1 | 2.9 |
| 2 4 2 | 1.9340 | 46.94 | 4 | 99.8 | 4.7 | 21.7 | 6.9 |
| 4 2 2 | 1.9220 | 47.25 | 4 | 82.3 | 3.2 | 7.5 | 0.8 |
| 4 0 3 | 1.9142 | 47.46 | 2 | 12.8 | 0.0 | 23.3 | 3.9 |
| 2 0 −5 | 1.9031 | 47.75 | 2 | 153.0 | 5.3 | 28.3 | 5.7 |
| 0 2 5 | 1.8946 | 47.98 | 4 | 158.9 | 11.4 | 34.4 | 16.5 |
| 2 0 5 | 1.8817 | 48.33 | 2 | 142.1 | 4.5 | 25.5 | 4.5 |
| 3 3 −3 | 1.8638 | 48.82 | 4 | 49.4 | 1.1 | 17.1 | 4.0 |
| 3 3 3 | 1.8456 | 49.34 | 4 | 5.3 | 0.0 | 15.7 | 3.3 |
| 1 5 1 | 1.8067 | 50.47 | 4 | 50.2 | 1.0 | 16.8 | 3.6 |
| 2 4 −3 | 1.7938 | 50.86 | 4 | 102.5 | 4.2 | 20.1 | 5.1 |
| 4 2 −3 | 1.7933 | 50.88 | 4 | 127.9 | 6.5 | 35.2 | 15.7 |
| 5 1 1 | 1.7909 | 50.95 | 4 | 48.0 | 0.9 | 18.3 | 4.2 |
| 2 4 3 | 1.7830 | 51.19 | 4 | 93.2 | 3.4 | 21.0 | 5.5 |
| 4 2 3 | 1.7718 | 51.54 | 4 | 107.5 | 4.4 | 35.6 | 15.7 |
| 2 2 −5 | 1.7630 | 51.82 | 4 | 37.3 | 0.5 | 14.6 | 2.6 |
| 2 2 5 | 1.7459 | 52.36 | 4 | 19.8 | 0.1 | 15.9 | 3.1 |
| 4 0 −4 | 1.7426 | 52.47 | 2 | 178.0 | 5.8 | 52.9 | 16.9 |
| 0 4 4 | 1.7366 | 52.66 | 4 | 179.0 | 11.7 | 55.5 | 37.0 |
| 1 5 −2 | 1.7320 | 52.81 | 4 | 18.1 | 0.1 | 12.3 | 1.8 |
| 5 1 −2 | 1.7277 | 52.95 | 4 | 19.9 | 0.1 | 17.2 | 3.5 |
| 0 0 6 | 1.7266 | 52.99 | 2 | 39.9 | 0.3 | 15.6 | 1.4 |
| 4 0 4 | 1.7165 | 53.33 | 2 | 190.5 | 6.4 | 51.9 | 15.8 |
| 5 1 2 | 1.7117 | 53.49 | 4 | 29.8 | 0.3 | 9.9 | 1.1 |
| 3 1 −5 | 1.7054 | 53.70 | 4 | 44.7 | 0.7 | 12.1 | 1.7 |
| 1 3 −5 | 1.7010 | 53.85 | 4 | 57.4 | 1.1 | 21.6 | 5.4 |
| 1 3 5 | 1.6933 | 54.12 | 4 | 26.4 | 0.2 | 15.0 | 2.6 |
| 3 3 −4 | 1.6851 | 54.40 | 4 | 36.9 | 0.5 | 24.1 | 6.6 |
| 3 1 5 | 1.6824 | 54.50 | 4 | 36.6 | 0.5 | 22.1 | 5.5 |
| 1 1 −6 | 1.6747 | 54.77 | 4 | 7.4 | 0.0 | 11.8 | 1.6 |
| 4 4 0 | 1.6490 | 55.70 | 4 | 210.9 | 14.3 | 56.6 | 35.1 |
| 2 4 −4 | 1.6322 | 56.32 | 4 | 25.1 | 0.2 | 16.4 | 2.9 |
| 4 4 −1 | 1.6312 | 56.36 | 4 | 81.7 | 2.1 | 33.8 | 12.3 |
| 4 4 1 | 1.6258 | 56.56 | 4 | 25.7 | 0.2 | 23.2 | 5.8 |
| 5 1 −3 | 1.6222 | 56.70 | 4 | 43.7 | 0.6 | 13.3 | 1.9 |
| 2 4 4 | 1.6213 | 56.73 | 4 | 45.0 | 0.6 | 11.0 | 1.3 |
| 0 2 6 | 1.6199 | 56.79 | 4 | 36.8 | 0.4 | 12.2 | 1.6 |
| 4 2 4 | 1.6116 | 57.11 | 4 | 72.3 | 1.6 | 5.4 | 0.3 |
| 3 5 1 | 1.5819 | 58.28 | 4 | 41.0 | 0.5 | 15.5 | 2.5 |
| 4 4 −2 | 1.5762 | 58.51 | 4 | 140.7 | 5.7 | 18.8 | 3.6 |
| 4 4 2 | 1.5664 | 58.91 | 4 | 149.3 | 6.3 | 20.6 | 4.3 |
| 0 6 0 | 1.5606 | 59.15 | 2 | 42.5 | 0.3 | 22.7 | 2.6 |
| 4 0 −5 | 1.5581 | 59.26 | 2 | 91.3 | 1.2 | 17.8 | 1.6 |
| 0 4 5 | 1.5515 | 59.54 | 4 | 81.1 | 1.8 | 12.7 | 1.6 |
| 0 6 1 | 1.5432 | 59.89 | 4 | 42.8 | 0.5 | 12.7 | 1.6 |
| 2 2 −6 | 1.5365 | 60.18 | 4 | 85.4 | 2.0 | 14.8 | 2.1 |
| 6 0 −1 | 1.5352 | 60.23 | 2 | 23.0 | 0.1 | 15.7 | 1.2 |
| 6 0 1 | 1.5284 | 60.53 | 2 | 11.0 | 0.0 | 18.6 | 1.7 |
| 2 2 6 | 1.5229 | 60.77 | 4 | 97.3 | 2.5 | 18.4 | 3.3 |
| 5 1 −4 | 1.5013 | 61.74 | 4 | 26.2 | 0.2 | 18.6 | 3.2 |
| 1 5 −4 | 1.4998 | 61.81 | 4 | 20.0 | 0.1 | 13.7 | 1.8 |
| 3 3 5 | 1.4998 | 61.81 | 4 | 53.8 | 0.7 | 31.4 | 9.2 |
| 3 1 −6 | 1.4984 | 61.87 | 4 | 13.3 | 0.0 | 12.0 | 1.3 |
| 4 4 −3 | 1.4943 | 62.06 | 4 | 24.9 | 0.2 | 19.2 | 3.4 |
| 0 6 2 | 1.4943 | 62.06 | 4 | 87.5 | 1.9 | 26.3 | 6.4 |
| 4 4 3 | 1.4818 | 62.64 | 4 | 23.3 | 0.1 | 30.6 | 8.6 |
| 2 6 0 | 1.4794 | 62.76 | 4 | 153.9 | 5.8 | 35.6 | 11.6 |
| 4 2 −5 | 1.4784 | 62.80 | 4 | 131.6 | 4.3 | 21.6 | 4.3 |
| 2 4 −5 | 1.4767 | 62.89 | 4 | 146.2 | 5.2 | 35.8 | 11.7 |
| 6 2 0 | 1.4705 | 63.18 | 4 | 153.7 | 5.7 | 29.4 | 7.8 |
| 2 4 5 | 1.4666 | 63.37 | 4 | 137.0 | 4.5 | 33.0 | 9.8 |
| 6 2 −1 | 1.4588 | 63.75 | 4 | 39.7 | 0.4 | 11.4 | 1.2 |
| 4 2 5 | 1.4584 | 63.77 | 4 | 115.1 | 3.1 | 18.1 | 2.9 |
| 1 1 7 | 1.4407 | 64.64 | 4 | 5.9 | 0.0 | 11.5 | 1.1 |
| 2 6 −2 | 1.4243 | 65.48 | 4 | 174.6 | 6.8 | 38.2 | 12.5 |
| 0 6 3 | 1.4221 | 65.59 | 4 | 76.1 | 1.3 | 13.0 | 1.5 |
| 6 0 −3 | 1.4213 | 65.64 | 2 | 121.0 | 1.6 | 42.7 | 7.8 |
| 2 6 2 | 1.4207 | 65.67 | 4 | 178.5 | 7.1 | 39.3 | 13.2 |
| 6 2 −2 | 1.4200 | 65.70 | 4 | 163.5 | 5.9 | 42.8 | 15.7 |
| 2 0 −7 | 1.4164 | 65.89 | 2 | 166.8 | 3.1 | 35.8 | 5.5 |
| 0 2 7 | 1.4111 | 66.17 | 4 | 158.2 | 5.5 | 30.6 | 7.9 |
| 6 2 2 | 1.4092 | 66.27 | 4 | 174.5 | 6.7 | 44.2 | 16.5 |
| 6 0 3 | 1.4052 | 66.48 | 2 | 92.4 | 0.9 | 40.9 | 7.0 |
| 2 0 7 | 1.4039 | 66.55 | 2 | 165.0 | 3.0 | 39.1 | 6.4 |
| 4 4 −4 | 1.3978 | 66.88 | 4 | 135.2 | 3.9 | 40.9 | 14.0 |
| 4 4 4 | 1.3842 | 67.63 | 4 | 146.9 | 4.5 | 40.3 | 13.4 |
| 1 5 5 | 1.3720 | 68.31 | 4 | 48.2 | 0.5 | 24.8 | 5.0 |
| 3 5 −4 | 1.3676 | 68.56 | 4 | 25.8 | 0.1 | 15.6 | 2.0 |
| 3 3 −6 | 1.3651 | 68.71 | 4 | 3.8 | 0.0 | 21.1 | 3.6 |
| 6 2 −3 | 1.3600 | 69.00 | 4 | 79.3 | 1.3 | 7.1 | 0.4 |
| 5 1 5 | 1.3586 | 69.08 | 4 | 35.6 | 0.3 | 22.5 | 4.0 |
| 2 2 −7 | 1.3557 | 69.25 | 4 | 96.5 | 1.9 | 25.1 | 5.0 |
| 3 3 6 | 1.3508 | 69.53 | 4 | 42.0 | 0.3 | 12.0 | 1.1 |
| 2 2 7 | 1.3448 | 69.89 | 4 | 83.7 | 1.4 | 19.2 | 2.9 |

### Limits

As a test, six supercells were drawn from the harmonic phonons' own distribution of displacements, with zero-point motion. This is the rms force that the harmonic constants miss in them, as a share of the whole, at the first of 100, 300 and 600 K where it passes 40%. The test's supercell is smaller than the phonons', and has harmonic constants of its own. A large share need not shift an element's mean frequency much.

| T (K) | All atoms of S134 | F | Na | Sr | Te |
| --- | --- | --- | --- | --- | --- |
| 600 | 54% | 61% | 60% | 38% | 37% |

Texture, absorption, anomalous scattering and diffuse scattering are left out. In S134 54% of the rms force at 600 K isn't harmonic, so its values at that temperature and above are rough. No separate long-range electric term is added to the phonons, so the splitting of longitudinal from transverse optical modes is missing at Γ and rough near it.

## Local structure and the atoms' vibrations of polymorph S134

The phonons here are calculated in the learned interatomic potential that was used for the structure search.

Total scattering and X-ray absorption fine structure see distances between atoms, blurred by vibration. Neighbours tend to move together, so the blur is less than their separate motions would give. For two atoms joined by the unit vector d, the mean square relative displacement is σ² = d·U₁·d + d·U₂·d − 2⟨(d·u₁)(d·u₂)⟩, where U is an atom's own mean square displacement and the last term is summed over all the phonons with their phases.

### Polymorph S134

The phonons are the learned potential's, from a supercell of 1674 atoms and a mesh of 12×12×8 wave vectors. Distances are those of its static structure, with no thermal expansion.

#### Near contacts

Each row is a set of contacts that symmetry makes equal, in the first shell of its two elements. Two elements are listed if their shortest distance is within 1.25 times the larger of their nearest-neighbour distances. A shell ends at the widest gap in their distances that begins within 1.35 times the shortest. σ² is in Å². The last column is the share of the two atoms' separate motion at 300 K that their moving together removes.

| Pair | Length (Å) | In the primitive cell | σ² at 20 K | σ² at 100 K | σ² at 200 K | σ² at 300 K | σ² at 450 K | σ² at 600 K | Correlation |
| --- | --- | --- | --- | --- | --- | --- | --- | --- | --- |
| Na–F | 2.252 | 4 | 0.0070 | 0.0076 | 0.0104 | 0.0141 | 0.0201 | 0.0263 | 71% |
| Na–F | 2.269 | 2 | 0.0069 | 0.0077 | 0.0108 | 0.0147 | 0.0210 | 0.0276 | 56% |
| Na–F | 2.317 | 2 | 0.0073 | 0.0082 | 0.0116 | 0.0159 | 0.0229 | 0.0300 | 43% |
| Na–F | 2.340 | 2 | 0.0076 | 0.0088 | 0.0128 | 0.0176 | 0.0254 | 0.0334 | 37% |
| Na–F | 2.345 | 4 | 0.0078 | 0.0090 | 0.0132 | 0.0183 | 0.0264 | 0.0347 | 38% |
| Sr–F | 2.393 | 2 | 0.0038 | 0.0040 | 0.0051 | 0.0067 | 0.0093 | 0.0121 | 70% |
| Sr–F | 2.459 | 2 | 0.0047 | 0.0052 | 0.0072 | 0.0098 | 0.0139 | 0.0183 | 63% |
| Na–Te | 2.986 | 4 | 0.0044 | 0.0053 | 0.0081 | 0.0113 | 0.0163 | 0.0215 | 59% |
| Na–Te | 3.237 | 4 | 0.0063 | 0.0090 | 0.0152 | 0.0219 | 0.0323 | 0.0428 | 30% |
| Na–Te | 3.238 | 4 | 0.0063 | 0.0091 | 0.0155 | 0.0224 | 0.0330 | 0.0437 | 30% |
| Na–Te | 3.255 | 4 | 0.0065 | 0.0097 | 0.0166 | 0.0240 | 0.0354 | 0.0469 | 32% |
| Na–Te | 3.281 | 4 | 0.0068 | 0.0104 | 0.0180 | 0.0262 | 0.0387 | 0.0513 | 29% |
| Na–Te | 3.284 | 4 | 0.0077 | 0.0125 | 0.0222 | 0.0324 | 0.0481 | 0.0638 | 30% |
| Na–Te | 3.433 | 4 | 0.0090 | 0.0163 | 0.0296 | 0.0435 | 0.0647 | 0.0860 | 12% |
| Sr–Te | 3.290 | 4 | 0.0027 | 0.0040 | 0.0068 | 0.0099 | 0.0147 | 0.0194 | 53% |
| Sr–Te | 3.327 | 4 | 0.0028 | 0.0043 | 0.0076 | 0.0111 | 0.0164 | 0.0217 | 49% |

Where a shell is narrow, a measurement sees its thermal σ² and the static variance of its lengths added together. By kind, and split at any gap of over 0.2 Å, these are:

| Pair | Contacts in the primitive cell | Mean length (Å) | Static variance (Å²) | Thermal σ² at 20 K (Å²) | At 300 K | Range of lengths (Å) | Range of σ² at 300 K |
| --- | --- | --- | --- | --- | --- | --- | --- |
| Na–F | 14 | 2.303 | 0.0016 | 0.0073 | 0.0162 | 2.252 to 2.345 | 0.0141 to 0.0183 |
| Sr–F | 4 | 2.426 | 0.0011 | 0.0042 | 0.0082 | 2.393 to 2.459 | 0.0067 to 0.0098 |
| Na–Te from 2.99 Å | 4 | 2.986 | 0.0000 | 0.0044 | 0.0113 | 2.986 to 2.986 | 0.0113 to 0.0113 |
| Na–Te from 3.24 Å | 24 | 3.288 | 0.0045 | 0.0071 | 0.0284 | 3.237 to 3.433 | 0.0219 to 0.0435 |
| Sr–Te | 8 | 3.308 | 0.0003 | 0.0027 | 0.0105 | 3.290 to 3.327 | 0.0099 to 0.0111 |

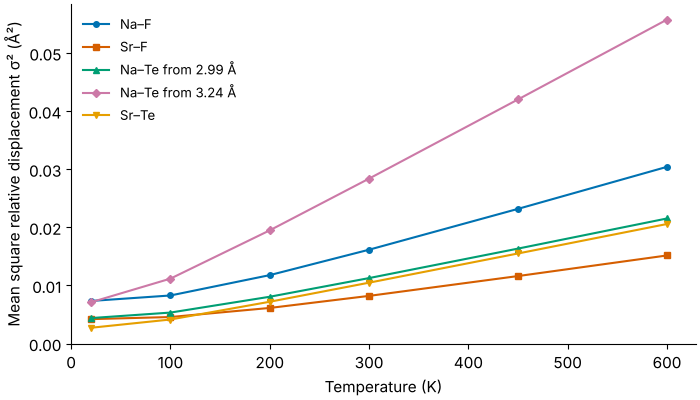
The mean σ² of each kind of near contact in S134. A stiff bond has a small value that rises slowly.

#### Pair distribution

Every pair within 13.5 Å adds a Gaussian of variance σ² at its distance. With ρᵢⱼ(r) the pairs of two elements per Å and per atom, each counted from both of its atoms, ρ the atoms per Å³ and w an element's weight, G(r) = Σ wᵢ·wⱼ·ρᵢⱼ(r)/(⟨w⟩²·r) − 4πr·ρ. Here ρ = 1/24.490. For X-rays w is taken as the atomic number, and for neutrons it is the natural element's scattering length in pymatgen's table. At 300 K, in 1/Å²:

| r (Å) | X-rays | neutrons |
| --- | --- | --- |
| 1.20 | −0.62 | −0.62 |
| 1.30 | −0.67 | −0.67 |
| 1.40 | −0.72 | −0.72 |
| 1.50 | −0.77 | −0.77 |
| 1.60 | −0.82 | −0.82 |
| 1.70 | −0.87 | −0.87 |
| 1.80 | −0.92 | −0.92 |
| 1.90 | −0.97 | −0.96 |
| 2.00 | −0.99 | −0.89 |
| 2.10 | −0.94 | −0.48 |
| 2.20 | −0.79 | 0.30 |
| 2.30 | −0.55 | 1.10 |
| 2.40 | −0.44 | 1.23 |
| 2.50 | −0.82 | 0.07 |
| 2.60 | −1.21 | −0.97 |
| 2.70 | −1.34 | −1.32 |
| 2.80 | −1.25 | −1.28 |
| 2.90 | −0.83 | −0.94 |
| 3.00 | −0.22 | −0.42 |
| 3.10 | 0.77 | 0.31 |
| 3.20 | 3.05 | 1.62 |
| 3.30 | 4.60 | 2.37 |
| 3.40 | 2.70 | 1.35 |
| 3.50 | 0.39 | 0.28 |
| 3.60 | −0.19 | 0.25 |
| 3.70 | −0.20 | 0.45 |
| 3.80 | −0.45 | 0.25 |
| 3.90 | −0.84 | −0.21 |
| 4.00 | −1.05 | −0.46 |
| 4.10 | −1.07 | −0.44 |
| 4.20 | −1.06 | −0.44 |
| 4.30 | −0.91 | −0.51 |
| 4.40 | −0.08 | −0.32 |
| 4.50 | 1.49 | 0.31 |
| 4.60 | 2.49 | 0.89 |
| 4.70 | 1.74 | 0.79 |
| 4.80 | 0.05 | 0.00 |
| 4.90 | −1.30 | −0.89 |
| 5.00 | −1.94 | −1.29 |
| 5.10 | −2.10 | −1.19 |
| 5.20 | −2.05 | −0.96 |
| 5.30 | −1.84 | −0.78 |
| 5.40 | −1.37 | −0.41 |
| 5.50 | −0.52 | 0.36 |
| 5.60 | 0.38 | 1.09 |
| 5.70 | 0.75 | 1.16 |
| 5.80 | 0.61 | 0.76 |
| 5.90 | 0.63 | 0.45 |
| 6.00 | 0.96 | 0.29 |
| 6.10 | 1.02 | 0.03 |
| 6.20 | 0.64 | −0.35 |
| 6.30 | 0.55 | −0.54 |
| 6.40 | 1.47 | −0.22 |
| 6.50 | 2.49 | 0.24 |
| 6.60 | 1.76 | 0.12 |
| 6.70 | −0.24 | −0.49 |
| 6.80 | −1.72 | −0.88 |
| 6.90 | −2.19 | −0.85 |
| 7.00 | −1.82 | −0.57 |
| 7.10 | −0.58 | −0.03 |
| 7.20 | 1.37 | 0.83 |
| 7.30 | 2.91 | 1.61 |
| 7.40 | 2.87 | 1.76 |
| 7.50 | 1.51 | 1.36 |
| 7.60 | 0.01 | 0.86 |
| 7.70 | −0.78 | 0.44 |
| 7.80 | −0.89 | 0.01 |
| 7.90 | −0.78 | −0.52 |
| 8.00 | −0.99 | −1.04 |

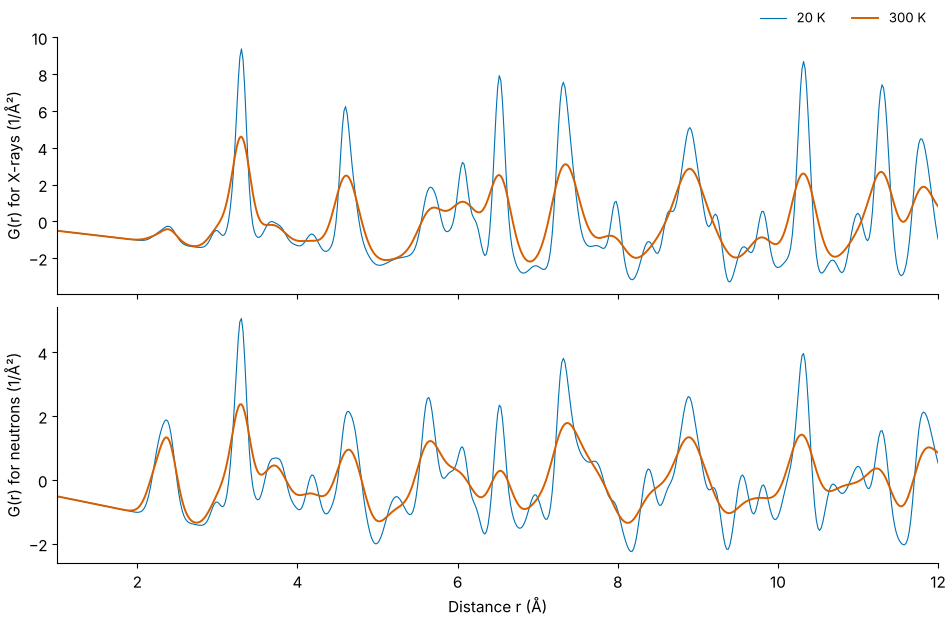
The reduced pair distribution function of S134 at 20 and 300 K, weighted for X-rays and for neutrons. The peaks' widths come from harmonic vibration alone, with no instrument's blur.

#### Kinetic energies and isotopes

An atom's kinetic energy K is half of its share of every mode's energy, and its mean force constant is its mass times its mean square angular frequency. K exceeds the classical 3kT/2 by an amount that, when hot, goes as the force constant over the mass, so among one element's sites the stiffest draws the heavy isotopes most. Modes too soft to count elsewhere are given their classical energy here. For a nominal isotope one unit heavier than the element's mean mass m, whether or not it has one, ln β = (K/kT − 3/2)/(m + 1), to first order in the mass. For the first site below at 300 K that is (42.836/25.852 − 1.5)/(19.00 + 1) = 7.85×10⁻³. Between two phases at equilibrium the difference of their 1000 ln β is the vibrational part of the fractionation, per thousand. In the heaviest elements the nucleus's size matters more.

| Element | Atoms | Nearest neighbour (Å) | K at 20 K (meV) | K at 300 K | K at 600 K | Force constant (N/m) | 1000 ln β at 300 K | At 600 K |
| --- | --- | --- | --- | --- | --- | --- | --- | --- |
| F | 2 | 2.252 | 20.834 | 42.836 | 79.626 | 63 | 7.85 | 2.00 |
| F | 2 | 2.317 | 20.176 | 42.368 | 79.379 | 55 | 6.94 | 1.76 |
| Na | 2 | 2.269 | 12.175 | 40.199 | 78.273 | 26 | 2.29 | 0.58 |
| Na | 2 | 2.345 | 15.125 | 40.871 | 78.613 | 39 | 3.37 | 0.85 |
| Na | 1 | 2.340 | 15.317 | 40.919 | 78.638 | 40 | 3.45 | 0.87 |
| Na | 2 | 2.252 | 17.057 | 41.538 | 78.955 | 51 | 4.45 | 1.13 |
| Na | 1 | 2.317 | 15.066 | 40.895 | 78.626 | 39 | 3.41 | 0.86 |
| Sr | 2 | 2.393 | 11.464 | 40.120 | 78.234 | 95 | 0.59 | 0.15 |
| Te | 4 | 2.986 | 8.038 | 39.410 | 77.874 | 64 | 0.19 | 0.05 |

### Limits

As a test, six supercells were drawn from the harmonic phonons' own distribution of displacements, with zero-point motion. This is the rms force that the harmonic constants miss in them, as a share of the whole, at the first of 100, 300 and 600 K where it passes 40%. The test's supercell is smaller than the phonons', and has harmonic constants of its own. A large share need not shift an element's mean frequency much.

| T (K) | All atoms of S134 | F | Na | Sr | Te |
| --- | --- | --- | --- | --- | --- |
| 600 | 54% | 61% | 60% | 38% | 37% |

The motion is harmonic, so the peaks are symmetric. These values have no error bar of their own. In S134 54% of the rms force at 600 K isn't harmonic, so its values at that temperature and above are rough. No separate long-range electric term is added to the phonons, so the splitting of longitudinal from transverse optical modes is missing at Γ and rough near it.
